# Simulated properties of CsRbTlCoCl6, polymorph S432

The nominal charges in CsRbTlCoCl6 are Cs +1, Rb +1, Tl +1, Co +3 and Cl -1. A structure search gave the polymorphs and their orderings their names. “The learned potential” is the interatomic potential of that search. Our DFT code, like VASP, is a plane-wave DFT code. r²SCAN+EpsX is a hybrid whose share of exact exchange is set by the crystal's calculated ε∞. These logs supplement a report on the compound, whose other calculations supply the inputs that aren't derived here.

S432, an ordered state, as partly relaxed in r²SCAN+rVV10 with no U, in fractional coordinates:
P1; a 7.202, b 7.312, c 26.639, α 83.0, β 89.8, γ 60.6
Cs 0.423 0.155 0.289
Cs 0.058 0.892 0.177
Cs 0.113 0.764 0.402
Cs 0.608 0.709 0.951
Rb 0.366 0.276 0.082
Rb 0.932 0.097 0.810
Rb 0.562 0.792 0.723
Rb 0.828 0.275 0.603
Tl 0.000 0.003 0.997
Tl 0.774 0.448 0.362
Tl 0.494 0.022 0.501
Tl 0.303 0.395 0.874
Co 0.742 0.520 0.234
Co 0.710 0.590 0.119
Co 0.198 0.455 0.716
Co 0.198 0.690 0.586
Cl 0.443 0.644 0.293
Cl 0.912 0.176 0.294
Cl 0.919 0.639 0.294
Cl 0.037 0.398 0.183
Cl 0.578 0.861 0.182
Cl 0.565 0.405 0.182
Cl 0.380 0.783 0.073
Cl 0.846 0.301 0.073
Cl 0.872 0.760 0.072
Cl 0.126 0.251 0.413
Cl 0.612 0.765 0.410
Cl 0.599 0.258 0.409
Cl 0.064 0.745 0.909
Cl 0.038 0.276 0.905
Cl 0.028 0.607 0.783
Cl 0.544 0.340 0.707
Cl 0.976 0.928 0.522
Cl 0.104 0.213 0.703
Cl 0.995 0.753 0.655
Cl 0.318 0.357 0.572
Cl 0.458 0.769 0.600
Cl 0.484 0.067 0.828
Cl 0.519 0.555 0.833
Cl 0.525 0.236 0.961
Cs has 10 to 12 Cl at 3.51–4.20 Å; Rb has 6 to 10 Cl at 3.19–3.78 Å; Tl has 6 Cl at 2.52–3.23 Å; Co has 4 or 6 Cl at 2.23–2.58 Å.
By those neighbours, the Cs polyhedra share corners and faces with one another and form sheets; the Rb polyhedra share corners and edges with one another and form sheets; the Tl polyhedra share corners with one another and form sheets; the Co polyhedra share corners and faces with one another and form isolated groups. All the bonds between cations and anions together form a three-dimensional network.

A calculation below may use another cell or other axes, or relax the structure again.

## Magnetism of CsRbTlCoCl6, polymorph S432

These runs look for the magnetic ground state. They fix a Hubbard U, try several fillings of the open shells, and go on to compare spin orders where there are any to compare.

Starting structure, polymorph S432 (state S659), as r²SCAN+rVV10 relaxed it
atoms  volume (Å³ an atom)
40     30.266

Our DFT code, linear response in r²SCAN+U, polymorph S432, in a first state, with U in = Co 4.0 eV, cell repeated 1×1×1
Crystal: 40 atoms, lattice volume = 1210.629 Å³
Co (atom 24 and its equivalents): n₀ = 7.2447, χ₀ = -0.0748 eV⁻¹, χ = -0.0572 eV⁻¹, U = 4.121 eV
Co (atom 25 and its equivalents): n₀ = 7.2484, χ₀ = -0.0794 eV⁻¹, χ = -0.0596 eV⁻¹, U = 4.192 eV
Co (atom 26 and its equivalents): n₀ = 7.2529, χ₀ = -0.0816 eV⁻¹, χ = -0.0610 eV⁻¹, U = 4.149 eV
Co (atom 27 and its equivalents): n₀ = 7.2612, χ₀ = -0.0841 eV⁻¹, χ = -0.0621 eV⁻¹, U = 4.217 eV

Our DFT code, linear response in r²SCAN+U, polymorph S432, in the lowest state of the search below, with U in = Co 4.17 eV, cell repeated 1×1×1
Crystal: 40 atoms, lattice volume = 1210.629 Å³
Co (atom 24 and its equivalents): n₀ = 7.2412, χ₀ = -0.0754 eV⁻¹, χ = -0.0574 eV⁻¹, U = 4.172 eV
Co (atom 25 and its equivalents): n₀ = 7.2422, χ₀ = -0.0767 eV⁻¹, χ = -0.0581 eV⁻¹, U = 4.173 eV
Co (atom 26 and its equivalents): n₀ = 7.2484, χ₀ = -0.0796 eV⁻¹, χ = -0.0599 eV⁻¹, U = 4.138 eV
Co (atom 27 and its equivalents): n₀ = 7.2566, χ₀ = -0.0820 eV⁻¹, χ = -0.0610 eV⁻¹, U = 4.211 eV

U by element, polymorph S432. The U used comes from the state before the last search, as the mean over that element's sites, and the last column is how far it moves when recalculated in that search's lowest state
element  U used (eV)  from             change (eV)
Co       4.17         linear response  0.0

Occupation-matrix control in r²SCAN+U, polymorph S432, Co with 7 electrons: 12 of 12 starts converged (the shell has 10 high-spin fillings), and the lowest 10 are listed
start                            above lowest (eV an ion)  gap (eV)  moments (μB)
↑ z2 xz yz x2-y2 xy, ↓ x2-y2 xy  0.0000                    1.02      Co |m| 2.61 to 2.69
↑ z2 xz yz x2-y2 xy, ↓ xz x2-y2  0.0012                    1.01      Co |m| 2.61 to 2.69
↑ z2 xz yz x2-y2 xy, ↓ z2 xy     0.4615                    0.91      Co |m| 2.64 to 2.73
↑ z2 xz yz x2-y2 xy, ↓ z2 yz     0.4817                    0.79      Co |m| 2.64 to 2.73
↑ z2 xz yz x2-y2 xy, ↓ yz x2-y2  0.4817                    0.79      Co |m| 2.64 to 2.73
↑ z2 xz yz x2-y2 xy, ↓ z2 xz     0.4922                    0.81      Co |m| 2.64 to 2.73
↑ z2 xz yz x2-y2 xy, ↓ yz xy     0.5468                    1.03      Co |m| 2.66 to 2.68
↑ z2 xz yz x2-y2 xy, ↓ xz xy     0.5583                    0.98      Co |m| 2.66 to 2.68
↑ z2 xz yz x2-y2 xy, ↓ xz yz     0.5734                    1.03      Co |m| 2.66 to 2.68
↑ z2 xz yz x2-y2 xy, ↓ z2 x2-y2  0.6629                    0.91      Co |m| 2.61 to 2.78

Our DFT code, U-ramping in r²SCAN+U, polymorph S432 (some columns)
ramp step   1: up U = 0.0000 eV  F+E_penalty+E_count = -128282.31948794 eV  (n_scf = 50, accepted)
ramp step   2: up U = 0.2500 eV  F+E_penalty+E_count = -128282.12299732 eV  (n_scf = 22, accepted)
ramp step   3: up U = 0.5000 eV  F+E_penalty+E_count = -128281.93122798 eV  (n_scf = 23, accepted)
ramp step   4: up U = 1.0000 eV  F+E_penalty+E_count = -128281.56102131 eV  (n_scf = 27, accepted)
ramp step   5: up U = 1.5000 eV  F+E_penalty+E_count = -128281.20759950 eV  (n_scf = 27, accepted)
ramp step   6: up U = 2.2500 eV  F+E_penalty+E_count = -128280.70704034 eV  (n_scf = 31, accepted)
ramp step   7: up U = 3.0000 eV  F+E_penalty+E_count = -128280.23995660 eV  (n_scf = 30, accepted)
ramp step   8: up U = 3.7500 eV  F+E_penalty+E_count = -128279.80440831 eV  (n_scf = 31, accepted)
ramp step   9: up U = 4.1700 eV  F+E_penalty+E_count = -128279.57360304 eV  (n_scf = 26, accepted)

The routes to the ground state at that U, polymorph S432. Each is named for its start, which the run is free to leave. The fillings tried have the nominal charge's count of electrons, or one within an electron of it. Where none of them beat the state that the search began with, an element's lowest filling is that state's
route                          E (eV)         gap (eV)  moments (μB)
lowest of all                  -128279.5736   1.017     Co +2.69,+2.68,+2.62,+2.61
each element's lowest filling  -128279.5736   1.017     Co +2.69,+2.68,+2.62,+2.61
Our code's search              -128279.56315  1.013     Co +2.69,+2.68,-2.61,+2.61
U-ramping                      -128279.5736   1.017     Co +2.69,+2.68,+2.62,+2.61

Unlike fillings after relaxation of the cell and atoms in r²SCAN+U+D4, polymorph S432. The spin orders are calculated on filling 1
state      atoms  volume (Å³ an atom)  space group  E (eV)         gap (eV)  moments (μB)
filling 1  40     31.469               P1           -128282.39156  1.139     Co +2.71,+2.70,+2.65,+2.64
filling 2  40     31.292               P1           -128282.36719  1.115     Co +2.72,+2.70,+2.65,+2.64
filling 3  40     31.005               P1           -128278.38084  1.094     Co +0.94,+0.94,+0.92,+0.92

The same in HSE06+D4, polymorph S432
state      E (eV)         gap (eV)  moments (μB)
filling 1  -128058.1101   1.69      Co +2.68,+2.66,+2.61,+2.60
filling 2  -128058.07426  1.668     Co +2.68,+2.66,+2.61,+2.60
filling 3  -128053.82812  1.565     Co +0.91,+0.90,+0.90,+0.90

The primitive cell to which the supercells and wavevectors below refer, and its spins, polymorph S432
a =   7.3033  -0.0088   0.0046  (Å; length 7.303)
b =   3.6083   6.4833   0.0048  (Å; length 7.420)
c =   0.2408   3.8242  26.5683  (Å; length 26.843)
element  fractional position   moment (μB)
Co       0.7431 0.5217 0.2336  +2.71
Co       0.7160 0.5926 0.1154  +2.70
Co       0.2003 0.4481 0.7183  +2.65
Co       0.1877 0.7002 0.5849  +2.64

Collinear spin orders in r²SCAN+U, polymorph S432: the lowest 14 of 36, each against parallel spins in its own supercell (rows of the matrix on the primitive cell)
supercell    spins     above parallel (meV a primitive cell)  gap (eV)
101/011/002  uuuddddu  -3.430                                 1.25
110/020/001  uududdud  -3.422                                 1.25
110/020/001  uuuddddu  -3.413                                 1.25
101/011/002  uududdud  -3.401                                 1.25
101/010/002  uududdud  -3.347                                 1.26
200/010/001  uuuddddu  -3.341                                 1.26
200/010/001  uududdud  -3.336                                 1.25
101/010/002  uuuddddu  -3.331                                 1.25
100/020/001  uuuddddu  -3.320                                 1.25
100/020/001  uududdud  -3.304                                 1.25
100/010/001  uudu      -3.100                                 1.14
100/010/002  uuuddddu  -3.094                                 1.14
100/010/001  uuud      -3.072                                 1.14
101/011/002  udduduud  -2.871                                 1.26

The order that is called the lowest from here on, polymorph S432
uuuddddu in 101/011/002

Heisenberg fit, E = −Σ J s·s′ over pairs of unit spins within 11.75 Å, polymorph S432: 36 orders, rms energy 2.384 meV, rms miss of an order that is left out 0.035 meV
pair   distance (Å)  pairs a cell  J (meV)         error (meV)
Co–Co  3.14–3.14     1             0.259           0.006
Co–Co  3.80–3.80     1             -1.508          0.006
Co–Co  7.02–7.02     1             0.004           0.006
Co–Co  7.30–7.30     4             -0.028          0.002
Co–Co  7.42–7.51     9             -0.013          0.001
Co–Co  7.84–7.92     2             -0.004          0.004
Co–Co  7.98–8.07     3             -0.006          0.003
Co–Co  8.10–8.11     2             -0.003          0.003
Co–Co  8.89–8.90     2             not determined
Co–Co  9.47–9.47     1             not determined
Co–Co  10.15–10.22   2             not determined
Co–Co  10.45–10.45   1             not determined
Co–Co  11.22–11.22   1             not determined
Co–Co  11.32–11.32   1             not determined
Co–Co  11.69–11.69   1             not determined

Our DFT code, HSE06, polymorph S432, the lowest order, run in supercell 101/011/002
Crystal: 80 atoms, lattice volume = 2517.513 Å³
Magnetization: 0.0000 μB (360.0000 up, 360.0000 down)
Absolute magnetization: 24.3065 μB (∫|ρ↑−ρ↓|, with the PAW one-centre terms)
E sigma→0 (E₀):  -256103.302249 eV

Our DFT code, HSE06, polymorph S432, a rival (uududdud in 101/011/002), run in supercell 101/011/002
Crystal: 80 atoms, lattice volume = 2517.513 Å³
Magnetization: 0.0000 μB (360.0000 up, 360.0000 down)
Absolute magnetization: 24.3078 μB (∫|ρ↑−ρ↓|, with the PAW one-centre terms)
E sigma→0 (E₀):  -256103.302188 eV

That rival above the lowest order, polymorph S432. It is the closest among the orders that fit one supercell with the lowest, kept their moments before the hybrid and differ from it in the fitted pairs' alignments. The hybrid's difference is rounded to a hundredth of a meV
functional  meV a primitive cell
r²SCAN+U    0.029
HSE06       0.030
other orders that lie below that rival in r²SCAN+U and weren't run in HSE06: 2, the nearest within 0.009 meV of the lowest

Classical Monte Carlo on the fitted couplings, without anisotropy, polymorph S432. Those that aren't determined keep the damped fit's own values. The order parameter m is the root of the spins' share in their strongest wavevector, and the other columns are the largest cell's. χ is from the net moment's mean square with nothing subtracted, so in a cell with a net moment it grows with the cell
T (K)  m, 512 spins  m, 1152 spins  m, 4096 spins  C (k_B a spin)  χ (μB/T a spin)  net moment / saturation  wavevector
0.128  0.593         0.460          0.300          1.06            0.895            0.004                    0.5 0.5 0
0.169  0.433         0.313          0.233          1.26            1.01             0.005                    0.5 0.5 0.25
0.225  0.315         0.267          0.166          1.19            0.945            0.005                    0.438 0.625 0.75
0.298  0.281         0.212          0.123          0.70            1.03             0.006                    0.438 0.625 0.5
0.395  0.243         0.184          0.107          0.74            0.928            0.007                    0.438 0.562 0

Peaks in that Monte Carlo, polymorph S432
spins  peak of m's variance (K)  maximum of smoothed C (K)  its height (k_B a spin)
512    0.14                      0.128 (the coldest run)    1.20
1152   0.13                      0.158                      1.22
4096   0.16                      0.158                      1.24
peak of m's variance for 8 sets of couplings drawn from the fit's errors, each cooled through half as many temperatures, 512 spins (K): 0.15, 0.19, 0.15, 0.16, 0.17, 0.2, 0.27, 0.3
their standard deviation (K): 0.06
m at the lowest temperature (0.128 K), from the smallest cell to the largest: 0.593, 0.460, 0.300
the largest cell's strongest wavevector at the 4 temperatures below the peak: 0.5 0.5 0 at 1; 0.438 0.625 0.25 at 1; 0.438 0.625 0.75 at 1; 0.438 0.625 0.5 at 1
its highest m there: 0.300, too low to establish an order with one wavevector

The lowest order after its own relaxation in r²SCAN+U+D4, polymorph S432. A supercell has its own k-mesh, so this energy doesn't compare with the primitive cell's
state         atoms  volume (Å³ an atom)  space group  E (eV)         gap (eV)  moments (μB)
lowest order  80     31.459               P1           -256564.76884  1.229     Co +2.71,+2.70,+2.64,-2.64,-2.71,-2.70,-2.64,+2.64



Our DFT code, the lowest of the runs with spin–orbit coupling, polymorph S432. Fully relativistic potentials give this energy a zero of its own.
r²SCAN+U gives a shell that isn't half full too little orbital moment, in an f shell by several times, so its orbital and total moments here are unreliable
Magnetization: |M| = 0.0000 μB,  M = (+0.0000, +0.0000, +0.0000) μB
E sigma→0 (E₀):  -256132.299957 eV
--- Hubbard shell moments (per corrected site; Tr N in electrons; μ in μ_B) ---
  shell 0 (Co): Tr N=7.2281  μ_S=(+1.9458, +1.9458, +0.0001)  μ_L=(+0.0680, +0.0641, +0.0014)  μ=(+2.0138, +2.0099, +0.0015)
  shell 1 (Co): Tr N=7.2260  μ_S=(+1.9451, +1.9450, +0.0000)  μ_L=(+0.0709, +0.0703, +0.0001)  μ=(+2.0159, +2.0154, +0.0001)
  shell 2 (Co): Tr N=7.2314  μ_S=(+1.9367, +1.9366, +0.0000)  μ_L=(+0.0730, +0.0701, +0.0014)  μ=(+2.0096, +2.0067, +0.0015)
  shell 3 (Co): Tr N=7.2396  μ_S=(-1.9296, -1.9296, -0.0000)  μ_L=(-0.0705, -0.0715, -0.0014)  μ=(-2.0001, -2.0012, -0.0014)
  shell 4 (Co): Tr N=7.2281  μ_S=(-1.9458, -1.9458, -0.0001)  μ_L=(-0.0680, -0.0641, -0.0014)  μ=(-2.0138, -2.0099, -0.0015)
  (the other shells' lines are left out)

Our DFT code, high-frequency dielectric tensor by linear response in HSE06, polymorph S432, and the hybrid's share of exact exchange
  2.831    0.011   -0.009
  0.011    2.840    0.032
 -0.009    0.032    2.968
3 / trace = 3 / 8.639 = 0.347
Our DFT code warned that the k-mesh looks too coarse for this response.

### Limits

An order is the lowest only among the collinear ones that were tried, and on the one state of the open shells that they started from. Any temperature is for classical spins with fitted couplings. For an open f shell that isn't half filled, those leave out the shell's large anisotropy, and the temperature is no prediction.

## Charges and bonding of CsRbTlCoCl6 in polymorph S432

It is one ordered structure, in space group P1.

Bader's analysis divides space at the surfaces across which the electron density has no gradient, so that each nucleus has a basin. The basins were found in the density of all electrons, rebuilt from the projector-augmented waves, with the weights of Yu and Trinkle in critic2. The smooth valence density was then added up in them, since a grid can't resolve the cusps at the nuclei.

The cell has 40 atoms, and these vectors in Å, which fix the axes x, y and z and all fractional coordinates: a₁ = (7.2016, 0.0000, 0.0000); a₂ = (3.5920, 6.3688, 0.0000); a₃ = (0.1052, 3.6462, 26.3878). The density is that of r²SCAN+rVV10 in VASP at 600 eV, on a 3×3×1 mesh of k-points, and is tabulated on a grid of 128×128×450 points. A Hubbard U − J of 2.2 eV on the d shell of Co is added, as calculated in VASP for this composition, chosen within the range tried to match HSE06's moment, and the structure is kept as it was relaxed, without a U and with the relaxation's own spins. The spins are parallel, as in the relaxation, which need not be the lowest order.

```
       N       E                     dE             d eps       ncg     rms          rms(c)
DAV:   1     0.681788876927E+04    0.68179E+04   -0.15823E+05  5592   0.206E+03
DAV:   2     0.108849369641E+04   -0.57294E+04   -0.54892E+04  6072   0.744E+02
DAV:   3    -0.303089555753E+03   -0.13916E+04   -0.12990E+04  8728   0.515E+02
DAV:   4    -0.653971227425E+03   -0.35088E+03   -0.33097E+03  9120   0.347E+02
DAV:   5    -0.733899551368E+03   -0.79928E+02   -0.78231E+02  9120   0.168E+02
DAV:   6    -0.754460307483E+03   -0.20561E+02   -0.20200E+02  9120   0.121E+02    0.871E+02
DAV:   7    -0.635240892600E+03    0.11922E+03   -0.12678E+02  8736   0.102E+02    0.371E+02
DAV:   8    -0.627341352055E+03    0.78995E+01   -0.52597E+01  9120   0.833E+01    0.158E+02
DAV:   9    -0.628369822945E+03   -0.10285E+01   -0.33426E+01  9072   0.463E+01    0.708E+01
DAV:  10    -0.628519626034E+03   -0.14980E+00   -0.15500E+01  8984   0.294E+01    0.211E+01
DAV:  11    -0.629441156451E+03   -0.92153E+00   -0.63104E+00  9088   0.180E+01    0.403E+01
DAV:  12    -0.629620230299E+03   -0.17907E+00   -0.18121E+00  8936   0.130E+01    0.553E+01
DAV:  13    -0.630271602125E+03   -0.65137E+00   -0.29134E+00  8936   0.239E+01    0.527E+01
DAV:  14    -0.630428357371E+03   -0.15676E+00   -0.10530E+00  9048   0.977E+00    0.533E+01
DAV:  15    -0.630687063012E+03   -0.25871E+00   -0.13574E+00  9088   0.183E+01    0.387E+01
DAV:  16    -0.631056146096E+03   -0.36908E+00   -0.15734E+00  9120   0.107E+01    0.264E+01
DAV:  17    -0.631509237539E+03   -0.45309E+00   -0.38682E+00  9104   0.351E+01    0.915E+00
DAV:  18    -0.631844061971E+03   -0.33482E+00   -0.22076E+00  8848   0.170E+01    0.158E+01
DAV:  19    -0.631957273986E+03   -0.11321E+00   -0.34085E-01  9112   0.591E+00    0.153E+01
DAV:  20    -0.632086658069E+03   -0.12938E+00   -0.21494E-01  8776   0.103E+01    0.896E+00
DAV:  21    -0.632039148763E+03    0.47509E-01   -0.33251E-01  8872   0.131E+01    0.836E+00
DAV:  22    -0.632139171415E+03   -0.10002E+00   -0.26789E-01  9000   0.106E+01    0.925E+00
DAV:  23    -0.632150149934E+03   -0.10979E-01   -0.84380E-02  8960   0.307E+00    0.100E+01
DAV:  24    -0.632164947205E+03   -0.14797E-01   -0.19216E-02  9112   0.265E+00    0.797E+00
DAV:  25    -0.632166879846E+03   -0.19326E-02   -0.32879E-02  9048   0.582E+00    0.478E+00
DAV:  26    -0.632173218933E+03   -0.63391E-02   -0.28566E-02  9008   0.329E+00    0.196E+00
DAV:  27    -0.632178782299E+03   -0.55634E-02   -0.26369E-02  9096   0.489E+00    0.448E+00
DAV:  28    -0.632182651682E+03   -0.38694E-02   -0.23969E-02  8800   0.133E+00    0.487E+00
DAV:  29    -0.632188226596E+03   -0.55749E-02   -0.56321E-03  8976   0.183E+00    0.507E+00
DAV:  30    -0.632191395650E+03   -0.31691E-02   -0.22406E-02  8944   0.375E+00    0.185E+00
DAV:  31    -0.632196821209E+03   -0.54256E-02   -0.28991E-02  9072   0.273E+00    0.550E+00
DAV:  32    -0.632198305416E+03   -0.14842E-02   -0.84624E-03  8936   0.534E-01    0.511E+00
DAV:  33    -0.632201215420E+03   -0.29100E-02   -0.16113E-03  8568   0.904E-01    0.470E+00
DAV:  34    -0.632206429213E+03   -0.52138E-02   -0.34659E-03  8928   0.148E+00    0.309E+00
DAV:  35    -0.632210400987E+03   -0.39718E-02   -0.57790E-03  8992   0.179E+00    0.381E+00
DAV:  36    -0.632212179371E+03   -0.17784E-02   -0.67797E-03  9032   0.151E+00    0.430E+00
DAV:  37    -0.632214416962E+03   -0.22376E-02   -0.27557E-03  8464   0.751E-01    0.289E+00
DAV:  38    -0.632217807981E+03   -0.33910E-02   -0.26471E-03  8704   0.925E-01    0.109E+00
DAV:  39    -0.632222381038E+03   -0.45731E-02   -0.39920E-03  8896   0.134E+00    0.113E+00
DAV:  40    -0.632226313142E+03   -0.39321E-02   -0.44614E-03  9104   0.131E+00    0.294E+00
DAV:  41    -0.632227207926E+03   -0.89478E-03   -0.27466E-03  8544   0.319E-01    0.299E+00
DAV:  42    -0.632227550806E+03   -0.34288E-03   -0.39233E-04  6336   0.270E-01    0.339E+00
DAV:  43    -0.632229379176E+03   -0.18284E-02   -0.13993E-03  7816   0.100E+00    0.262E+00
DAV:  44    -0.632231861926E+03   -0.24827E-02   -0.30177E-03  9104   0.110E+00    0.209E+00
DAV:  45    -0.632232549337E+03   -0.68741E-03   -0.86145E-04  7656   0.453E-01    0.198E+00
DAV:  46    -0.632234798567E+03   -0.22492E-02   -0.26632E-03  8192   0.136E+00    0.354E-01
DAV:  47    -0.632237153714E+03   -0.23551E-02   -0.43256E-03  8496   0.123E+00    0.339E-01
DAV:  48    -0.632238742569E+03   -0.15889E-02   -0.16525E-03  7800   0.779E-01    0.269E-01
DAV:  49    -0.632240633247E+03   -0.18907E-02   -0.24614E-03  7536   0.111E+00    0.412E-01
DAV:  50    -0.632241685425E+03   -0.10522E-02   -0.15012E-03  7744   0.498E-01    0.772E-01
DAV:  51    -0.632242167662E+03   -0.48224E-03   -0.40599E-04  5984   0.298E-01    0.732E-01
DAV:  52    -0.632243175244E+03   -0.10076E-02   -0.11920E-03  7672   0.694E-01    0.480E-01
DAV:  53    -0.632243755301E+03   -0.58006E-03   -0.67460E-04  6520   0.412E-01    0.338E-01
DAV:  54    -0.632244376233E+03   -0.62093E-03   -0.56510E-04  6272   0.468E-01    0.182E-01
DAV:  55    -0.632245302103E+03   -0.92587E-03   -0.22001E-03  8040   0.971E-01    0.485E-01
DAV:  56    -0.632245757539E+03   -0.45544E-03   -0.81748E-04  6680   0.304E-01    0.522E-01
DAV:  57    -0.632245957330E+03   -0.19979E-03   -0.26656E-04  5328   0.295E-01    0.339E-01
DAV:  58    -0.632246002770E+03   -0.45440E-04   -0.24556E-04  5904   0.129E-01    0.186E-01
DAV:  59    -0.632246308398E+03   -0.30563E-03   -0.63557E-04  6480   0.549E-01    0.181E-01
DAV:  60    -0.632246406523E+03   -0.98125E-04   -0.21141E-04  5568   0.100E-01    0.152E-01
DAV:  61    -0.632246489532E+03   -0.83009E-04   -0.56783E-05  4160   0.174E-01    0.136E-01
DAV:  62    -0.632246698083E+03   -0.20855E-03   -0.47719E-04  6272   0.434E-01    0.104E-01
DAV:  63    -0.632246775238E+03   -0.77154E-04   -0.20166E-04  5160   0.107E-01    0.104E-01
DAV:  64    -0.632246800264E+03   -0.25026E-04   -0.59226E-05  4368   0.756E-02    0.105E-01
DAV:  65    -0.632246906115E+03   -0.10585E-03   -0.10339E-04  4232   0.256E-01    0.776E-02
DAV:  66    -0.632246941421E+03   -0.35306E-04   -0.11094E-04  5048   0.872E-02    0.644E-02
DAV:  67    -0.632246960398E+03   -0.18977E-04   -0.26268E-05  3520   0.806E-02    0.556E-02
DAV:  68    -0.632247033942E+03   -0.73544E-04   -0.70531E-05  4416   0.193E-01    0.805E-02
DAV:  69    -0.632247098807E+03   -0.64865E-04   -0.13376E-04  5008   0.137E-01    0.903E-02
DAV:  70    -0.632247120770E+03   -0.21963E-04   -0.90354E-05  4328   0.645E-02    0.944E-02
DAV:  71    -0.632247114507E+03    0.62625E-05   -0.11664E-05  3488   0.567E-02
   1 F= -.63224711E+03 E0= -.63224711E+03  d E =-.955087E-21  mag=    11.9999
```

This is critic2's table, with the atoms in order of atomic number. Volumes are in bohr³, each of 0.14818 Å³. The last column has the valence electrons in each basin, and the columns cp, ncp and mult, which label the sites, aren't used. Nor are Pop and Lap, the sums of the whole density and its Laplacian, which the cusps spoil.

```
* Integrated atomic properties
# Integrable properties 1 to 4
# Id   cp   ncp   Name  Z   mult     Volume            Pop             Lap          electrons
  1    1    1      Cl   17  --   1.97828852E+02  1.74368674E+01 -2.43963616E+01  7.65018939E+00
  2    2    2      Cl   17  --   1.99159712E+02  1.75012230E+01 -3.09204309E+01  7.65325425E+00
  3    3    3      Cl   17  --   1.98731633E+02  1.75269047E+01  7.12295541E-01  7.64898010E+00
  4    4    4      Cl   17  --   1.95146932E+02  1.80112264E+01 -3.35744438E+00  7.71811189E+00
  5    5    5      Cl   17  --   1.96794824E+02  1.85774971E+01  3.00434634E-01  7.72473968E+00
  6    6    6      Cl   17  --   1.95359678E+02  1.81049458E+01 -2.27617260E+00  7.72024694E+00
  7    7    7      Cl   17  --   2.12518298E+02  1.77666840E+01  3.77121708E+00  7.73743680E+00
  8    8    8      Cl   17  --   2.15024697E+02  1.77002112E+01 -1.74521867E+00  7.73513814E+00
  9    9    9      Cl   17  --   2.15702801E+02  1.75079234E+01 -4.32694828E-02  7.73131411E+00
  10   10   10     Cl   17  --   2.31774307E+02  1.82745372E+01 -6.43654027E+00  7.60609065E+00
  11   11   11     Cl   17  --   2.42029957E+02  1.73518765E+01 -4.11385461E+00  7.62106840E+00
  12   12   12     Cl   17  --   2.21701700E+02  1.78502545E+01 -2.58912331E-01  7.60609024E+00
  13   13   13     Cl   17  --   2.23365138E+02  1.75053518E+01 -3.27626311E-01  7.63258767E+00
  14   14   14     Cl   17  --   2.16165984E+02  1.76459640E+01  1.18969830E+00  7.61385871E+00
  15   15   15     Cl   17  --   2.17577777E+02  1.73395278E+01 -1.11052182E+00  7.67246063E+00
  16   16   16     Cl   17  --   2.34923011E+02  1.77625825E+01 -1.80078197E+00  7.71767327E+00
  17   17   17     Cl   17  --   2.56191688E+02  1.78701590E+01  4.66421734E+00  7.71053708E+00
  18   18   18     Cl   17  --   2.35241446E+02  1.74878652E+01  8.91806611E-01  7.72523195E+00
  19   19   19     Cl   17  --   2.30055348E+02  1.74819025E+01 -5.26965616E-01  7.68176454E+00
  20   20   20     Cl   17  --   2.80112679E+02  1.73659849E+01 -2.17121821E+00  7.70639592E+00
  21   21   21     Cl   17  --   2.46870684E+02  1.76371712E+01  3.11078101E-01  7.70888152E+00
  22   22   22     Cl   17  --   2.27396603E+02  1.74827289E+01  4.85884628E-01  7.62928773E+00
  23   23   23     Cl   17  --   2.22755705E+02  1.76295878E+01 -6.00635959E-01  7.61870280E+00
  24   24   24     Cl   17  --   2.35855807E+02  1.74798641E+01  4.12943642E+00  7.65639584E+00
  25   25   25     Co   27  --   6.87762945E+01  2.48250260E+01 -2.93854080E-01  1.57417969E+01
  26   26   26     Co   27  --   6.99754541E+01  2.49284066E+01  6.70644872E-01  1.57423416E+01
  27   27   27     Co   27  --   8.40759517E+01  2.54016152E+01 -1.07494890E+00  1.57824868E+01
  28   28   28     Co   27  --   8.52895865E+01  2.49414679E+01 -4.03866370E-02  1.57955018E+01
  29   29   29     Rb   37  --   2.05419493E+02  3.59258251E+01 -2.12682000E+00  8.10935823E+00
  30   30   30     Rb   37  --   1.93396821E+02  3.46941561E+01  4.73834715E-01  8.12492749E+00
  31   31   31     Rb   37  --   2.00020231E+02  3.47923991E+01  2.03601252E+00  8.11938342E+00
  32   32   32     Rb   37  --   2.20109104E+02  3.70322667E+01  2.43932861E+00  8.11630139E+00
  33   33   33     Cs   55  --   2.47761322E+02  6.43158667E+01  5.46720424E+01  8.12147854E+00
  34   34   34     Cs   55  --   2.45361066E+02  5.23009793E+01  5.00398610E+00  8.12561041E+00
  35   35   35     Cs   55  --   2.62567426E+02  5.26551856E+01  9.66757128E+00  8.11966435E+00
  36   36   36     Cs   55  --   2.63209896E+02  5.39456664E+01 -4.29814572E+00  8.11895314E+00
  37   37   37     Tl   81  --   2.01028338E+02  7.63050786E+01 -1.46558820E-01  1.42568378E+01
  38   38   38     Tl   81  --   1.18704618E+02  7.85761338E+01  3.40992550E-01  1.36441760E+01
  39   39   39     Tl   81  --   2.32197600E+02  7.76813311E+01 -3.37898780E+00  1.42218044E+01
  40   40   40     Tl   81  --   1.21321407E+02  7.52242834E+01 -3.14824942E-01  1.36329403E+01
------------------------------------------------------------------------------------------------
  Sum                            8.16749987E+03  1.19784453E+03 -8.00859379E-12  3.68000001E+02
```

critic2 took 27.4 s, reading the grids included, with 16 threads (AMD EPYC).

The basins hold 368.000 of the cell's 368 valence electrons, and fill 1210.30 of its 1210.30 Å³. An atom's charge is the valence count that the calculation gives it, less the electrons N in its basin. Its radius is that of a sphere of the basin's volume.

The moments are sums of VASP's spin density in soft-edged spheres round the atoms, as large as can be without overlapping (radii Co 1.01 Å). They miss the spin between the spheres, so they can lie below VASP's projected moments.

| Site | Atoms | Fractional position | Valence | N | Charge (e) | Volume (Å³) | Radius (Å) | Moment in a sphere (μB) |
| --- | --- | --- | --- | --- | --- | --- | --- | --- |
| Cs1 | 1 | 0.423 0.155 0.289 | 9 | 8.121 | +0.879 | 36.71 | 2.06 | 0.00 |
| Cs2 | 1 | 0.058 0.892 0.177 | 9 | 8.126 | +0.874 | 36.36 | 2.06 | 0.00 |
| Cs3 | 1 | 0.113 0.764 0.402 | 9 | 8.120 | +0.880 | 38.91 | 2.10 | 0.00 |
| Cs4 | 1 | 0.608 0.709 0.951 | 9 | 8.119 | +0.881 | 39.00 | 2.10 | 0.00 |
| Rb1 | 1 | 0.366 0.276 0.082 | 9 | 8.109 | +0.891 | 30.44 | 1.94 | 0.00 |
| Rb2 | 1 | 0.932 0.097 0.810 | 9 | 8.125 | +0.875 | 28.66 | 1.90 | 0.00 |
| Rb3 | 1 | 0.562 0.792 0.723 | 9 | 8.119 | +0.881 | 29.64 | 1.92 | 0.00 |
| Rb4 | 1 | 0.828 0.275 0.603 | 9 | 8.116 | +0.884 | 32.62 | 1.98 | 0.00 |
| Tl1 | 1 | 0.000 0.003 0.997 | 15 | 14.257 | +0.743 | 29.79 | 1.92 | +0.01 |
| Tl2 | 1 | 0.774 0.448 0.362 | 15 | 13.644 | +1.356 | 17.59 | 1.61 | 0.00 |
| Tl3 | 1 | 0.494 0.022 0.501 | 15 | 14.222 | +0.778 | 34.41 | 2.02 | 0.00 |
| Tl4 | 1 | 0.303 0.395 0.874 | 15 | 13.633 | +1.367 | 17.98 | 1.63 | 0.00 |
| Co1 | 1 | 0.742 0.520 0.234 | 17 | 15.742 | +1.258 | 10.19 | 1.34 | +2.63 |
| Co2 | 1 | 0.710 0.590 0.119 | 17 | 15.742 | +1.258 | 10.37 | 1.35 | +2.62 |
| Co3 | 1 | 0.198 0.455 0.716 | 17 | 15.783 | +1.217 | 12.46 | 1.44 | +2.59 |
| Co4 | 1 | 0.198 0.690 0.586 | 17 | 15.796 | +1.204 | 12.64 | 1.45 | +2.58 |
| Cl1 | 1 | 0.443 0.644 0.293 | 7 | 7.650 | -0.650 | 29.32 | 1.91 | +0.03 |
| Cl2 | 1 | 0.912 0.176 0.294 | 7 | 7.653 | -0.653 | 29.51 | 1.92 | +0.03 |
| Cl3 | 1 | 0.919 0.639 0.294 | 7 | 7.649 | -0.649 | 29.45 | 1.92 | +0.03 |
| Cl4 | 1 | 0.037 0.398 0.183 | 7 | 7.718 | -0.718 | 28.92 | 1.90 | +0.06 |
| Cl5 | 1 | 0.578 0.861 0.182 | 7 | 7.725 | -0.725 | 29.16 | 1.91 | +0.06 |
| Cl6 | 1 | 0.565 0.405 0.182 | 7 | 7.720 | -0.720 | 28.95 | 1.90 | +0.06 |
| Cl7 | 1 | 0.380 0.783 0.073 | 7 | 7.737 | -0.737 | 31.49 | 1.96 | +0.04 |
| Cl8 | 1 | 0.846 0.301 0.073 | 7 | 7.735 | -0.735 | 31.86 | 1.97 | +0.04 |
| Cl9 | 1 | 0.872 0.760 0.072 | 7 | 7.731 | -0.731 | 31.96 | 1.97 | +0.04 |
| Cl10 | 1 | 0.126 0.251 0.413 | 7 | 7.606 | -0.606 | 34.35 | 2.02 | 0.00 |
| Cl11 | 1 | 0.612 0.765 0.410 | 7 | 7.621 | -0.621 | 35.87 | 2.05 | 0.00 |
| Cl12 | 1 | 0.599 0.258 0.409 | 7 | 7.606 | -0.606 | 32.85 | 1.99 | 0.00 |
| Cl13 | 1 | 0.064 0.745 0.909 | 7 | 7.633 | -0.633 | 33.10 | 1.99 | 0.00 |
| Cl14 | 1 | 0.038 0.276 0.905 | 7 | 7.614 | -0.614 | 32.03 | 1.97 | 0.00 |
| Cl15 | 1 | 0.028 0.607 0.783 | 7 | 7.673 | -0.673 | 32.24 | 1.97 | +0.04 |
| Cl16 | 1 | 0.544 0.340 0.707 | 7 | 7.718 | -0.718 | 34.81 | 2.03 | +0.04 |
| Cl17 | 1 | 0.976 0.928 0.522 | 7 | 7.710 | -0.710 | 37.96 | 2.08 | +0.05 |
| Cl18 | 1 | 0.104 0.213 0.703 | 7 | 7.725 | -0.725 | 34.86 | 2.03 | +0.05 |
| Cl19 | 1 | 0.995 0.753 0.655 | 7 | 7.682 | -0.682 | 34.09 | 2.01 | +0.07 |
| Cl20 | 1 | 0.318 0.357 0.572 | 7 | 7.706 | -0.706 | 41.51 | 2.15 | +0.05 |
| Cl21 | 1 | 0.458 0.769 0.600 | 7 | 7.709 | -0.709 | 36.58 | 2.06 | +0.05 |
| Cl22 | 1 | 0.484 0.067 0.828 | 7 | 7.629 | -0.629 | 33.70 | 2.00 | 0.00 |
| Cl23 | 1 | 0.519 0.555 0.833 | 7 | 7.619 | -0.619 | 33.01 | 1.99 | 0.00 |
| Cl24 | 1 | 0.525 0.236 0.961 | 7 | 7.656 | -0.656 | 34.95 | 2.03 | 0.00 |

For an error bar the charges were found again in r²SCAN+U with lighter settings: 500 eV, a 2×2×1 mesh, a grid of 100×108×384 points and no rVV10.

```
* Integrated atomic properties
# Integrable properties 1 to 4
# Id   cp   ncp   Name  Z   mult     Volume            Pop             Lap          electrons
  1    1    1      Cl   17  --   1.97651201E+02  1.73461454E+01  4.89725387E+00  7.65066745E+00
  2    2    2      Cl   17  --   1.99251641E+02  1.83661098E+01  1.34986499E+00  7.65583986E+00
  3    3    3      Cl   17  --   1.98712065E+02  1.90473916E+01 -1.93556234E+00  7.64997270E+00
  4    4    4      Cl   17  --   1.94980191E+02  1.81329118E+01  2.48333956E+00  7.71988419E+00
  5    5    5      Cl   17  --   1.96950081E+02  1.92512452E+01  5.13663834E+00  7.72919784E+00
  6    6    6      Cl   17  --   1.95294884E+02  1.75924303E+01 -3.76580831E+00  7.71998837E+00
  7    7    7      Cl   17  --   2.12225708E+02  1.78941032E+01  2.16386895E+00  7.73915127E+00
  8    8    8      Cl   17  --   2.15266766E+02  1.76204061E+01 -1.34898064E-01  7.73885798E+00
  9    9    9      Cl   17  --   2.15712328E+02  1.75916064E+01  2.22129503E+00  7.73401898E+00
  10   10   10     Cl   17  --   2.31482733E+02  1.74040665E+01  7.12713536E+00  7.60709795E+00
  11   11   11     Cl   17  --   2.42054410E+02  1.72342169E+01  8.13562681E-01  7.62281193E+00
  12   12   12     Cl   17  --   2.21602886E+02  1.85704155E+01 -3.09028522E+00  7.60796526E+00
  13   13   13     Cl   17  --   2.23267550E+02  1.74027903E+01 -1.59150339E+00  7.63362710E+00
  14   14   14     Cl   17  --   2.15796784E+02  1.73077611E+01 -2.14563569E+00  7.61410296E+00
  15   15   15     Cl   17  --   2.17775915E+02  1.74314958E+01  2.38237714E+00  7.67384145E+00
  16   16   16     Cl   17  --   2.34790034E+02  1.73449615E+01  6.99584585E-03  7.71846620E+00
  17   17   17     Cl   17  --   2.56219283E+02  1.74319859E+01 -8.36608904E-01  7.71202406E+00
  18   18   18     Cl   17  --   2.35171799E+02  1.76850205E+01  8.88856470E-01  7.72611384E+00
  19   19   19     Cl   17  --   2.30011344E+02  1.71477469E+01  6.36180039E-01  7.68285281E+00
  20   20   20     Cl   17  --   2.80465878E+02  1.74134759E+01  5.00596615E-01  7.70769812E+00
  21   21   21     Cl   17  --   2.46826498E+02  1.74240699E+01 -1.12794666E+00  7.70992351E+00
  22   22   22     Cl   17  --   2.27385704E+02  1.74052656E+01 -3.56679862E+00  7.63026391E+00
  23   23   23     Cl   17  --   2.22499114E+02  2.06416952E+01  4.47199782E-01  7.61914667E+00
  24   24   24     Cl   17  --   2.35920236E+02  1.75358408E+01 -1.24763793E+00  7.65745532E+00
  25   25   25     Co   27  --   6.86939746E+01  2.58921649E+01 -1.56833834E-01  1.57377992E+01
  26   26   26     Co   27  --   6.98040249E+01  2.49238027E+01 -1.16741271E+00  1.57378503E+01
  27   27   27     Co   27  --   8.38505546E+01  2.83197346E+01 -1.56224478E+00  1.57813206E+01
  28   28   28     Co   27  --   8.52204531E+01  2.52260740E+01  7.76669588E-01  1.57954047E+01
  29   29   29     Rb   37  --   2.05520998E+02  3.45470380E+01 -3.17976353E+00  8.10725127E+00
  30   30   30     Rb   37  --   1.93508916E+02  3.54014236E+01  1.36147180E+00  8.12315223E+00
  31   31   31     Rb   37  --   2.00229830E+02  3.46904206E+01  4.71419636E-01  8.11759800E+00
  32   32   32     Rb   37  --   2.20256159E+02  3.46194823E+01  4.98935668E-01  8.11448264E+00
  33   33   33     Cs   55  --   2.47889835E+02  5.36713165E+01 -2.96435783E+00  8.11945617E+00
  34   34   34     Cs   55  --   2.45462068E+02  5.55553155E+01 -4.28014175E+00  8.12350697E+00
  35   35   35     Cs   55  --   2.62651278E+02  5.20458563E+01 -5.42292486E+00  8.11746610E+00
  36   36   36     Cs   55  --   2.63481024E+02  5.22258609E+01  3.35372900E+00  8.11738207E+00
  37   37   37     Tl   81  --   2.01160895E+02  8.16940667E+01 -1.72907713E-01  1.42532934E+01
  38   38   38     Tl   81  --   1.18672102E+02  7.61357574E+01 -6.17462378E-02  1.36435613E+01
  39   39   39     Tl   81  --   2.32340001E+02  7.43042958E+01  3.16881298E-01  1.42178163E+01
  40   40   40     Tl   81  --   1.21442724E+02  7.49262075E+01  5.76746698E-01  1.36316839E+01
------------------------------------------------------------------------------------------------
  Sum                            8.16749987E+03  1.19240198E+03 -8.25536306E-11  3.67999995E+02
```

critic2 took 15.5 s, reading the grids included, with 16 threads (AMD EPYC).

Then they were found with those settings in the hybrid HSE06, with no U.

```
       N       E                     dE             d eps       ncg     rms          rms(c)
DAV:   1    -0.192668140743E+03   -0.19267E+03   -0.52078E+00  5040   0.155E+01    0.216E+01
DAV:   2    -0.192726860984E+03   -0.58720E-01   -0.52638E-01  6320   0.763E+00    0.232E+01
DAV:   3    -0.192731523680E+03   -0.46627E-02   -0.70518E-02  6464   0.331E+00    0.183E+01
DAV:   4    -0.192732043545E+03   -0.51987E-03   -0.15647E-02  5104   0.698E-01    0.145E+01
DAV:   5    -0.192731776349E+03    0.26720E-03   -0.51093E-03  3120   0.765E-01    0.112E+01
DAV:   6    -0.192731544411E+03    0.23194E-03   -0.31298E-03  2928   0.545E-01    0.861E+00
DAV:   7    -0.192731371768E+03    0.17264E-03   -0.15126E-03  2656   0.427E-01    0.659E+00
DAV:   8    -0.192731317303E+03    0.54466E-04   -0.15606E-03  2656   0.401E-01    0.503E+00
DAV:   9    -0.192731315145E+03    0.21573E-05   -0.10399E-03  2240   0.387E-01    0.381E+00
DAV:  10    -0.192731333656E+03   -0.18511E-04   -0.70063E-04  2080   0.377E-01    0.287E+00
DAV:  11    -0.192731377059E+03   -0.43403E-04   -0.63839E-04  2048   0.344E-01    0.216E+00
DAV:  12    -0.192731427456E+03   -0.50398E-04   -0.55085E-04  2048   0.356E-01    0.163E+00
DAV:  13    -0.192731479207E+03   -0.51751E-04   -0.48894E-04  2048   0.314E-01    0.122E+00
DAV:  14    -0.192731524750E+03   -0.45543E-04   -0.41204E-04  2048   0.315E-01
   1 F= -.19273152E+03 E0= -.19273152E+03  d E =-.211809E-12  mag=    12.0000
```

```
* Integrated atomic properties
# Integrable properties 1 to 4
# Id   cp   ncp   Name  Z   mult     Volume            Pop             Lap          electrons
  1    1    1      Cl   17  --   1.97796604E+02  1.73510497E+01  4.13709924E+00  7.65531494E+00
  2    2    2      Cl   17  --   1.99391715E+02  1.83704987E+01  1.22304194E+00  7.65997268E+00
  3    3    3      Cl   17  --   1.98876782E+02  1.90524406E+01 -1.82072412E+00  7.65476482E+00
  4    4    4      Cl   17  --   1.94855481E+02  1.81319697E+01  1.77442678E+00  7.71843997E+00
  5    5    5      Cl   17  --   1.96813476E+02  1.92497595E+01  4.26278987E+00  7.72720844E+00
  6    6    6      Cl   17  --   1.95172789E+02  1.75916858E+01 -3.56238555E+00  7.71869101E+00
  7    7    7      Cl   17  --   2.12173553E+02  1.78968023E+01  2.49176977E+00  7.74141499E+00
  8    8    8      Cl   17  --   2.15206433E+02  1.76231438E+01 -1.44325585E-01  7.74113425E+00
  9    9    9      Cl   17  --   2.15650811E+02  1.75941920E+01  2.12239130E+00  7.73616269E+00
  10   10   10     Cl   17  --   2.31668512E+02  1.74111494E+01  6.95784059E+00  7.61445649E+00
  11   11   11     Cl   17  --   2.42505951E+02  1.72417785E+01  3.64809944E-01  7.63070664E+00
  12   12   12     Cl   17  --   2.21803479E+02  1.85774032E+01 -3.17870862E+00  7.61516212E+00
  13   13   13     Cl   17  --   2.23482241E+02  1.74109015E+01 -1.50970230E+00  7.64195941E+00
  14   14   14     Cl   17  --   2.15957491E+02  1.73154663E+01 -2.12875612E+00  7.62200961E+00
  15   15   15     Cl   17  --   2.17631720E+02  1.74334241E+01  2.42107218E+00  7.67585286E+00
  16   16   16     Cl   17  --   2.34521988E+02  1.73447031E+01 -1.23763044E-01  7.71830210E+00
  17   17   17     Cl   17  --   2.56036063E+02  1.74347888E+01 -1.04251307E+00  7.71517345E+00
  18   18   18     Cl   17  --   2.34743918E+02  1.76832484E+01  1.94584162E+00  7.72449708E+00
  19   19   19     Cl   17  --   2.29714237E+02  1.71439253E+01  3.70863347E-01  7.67913547E+00
  20   20   20     Cl   17  --   2.80566776E+02  1.74166573E+01  4.57139659E-01  7.71117276E+00
  21   21   21     Cl   17  --   2.46597375E+02  1.74264569E+01 -1.23920226E+00  7.71240913E+00
  22   22   22     Cl   17  --   2.27492378E+02  1.74106473E+01 -3.66687162E+00  7.63581274E+00
  23   23   23     Cl   17  --   2.22469670E+02  2.06461566E+01  4.46963943E-01  7.62384052E+00
  24   24   24     Cl   17  --   2.36198355E+02  1.75434107E+01 -1.38233609E+00  7.66531257E+00
  25   25   25     Co   27  --   6.91910377E+01  2.59011466E+01 -1.63467287E-01  1.57460041E+01
  26   26   26     Co   27  --   7.03165875E+01  2.49310527E+01 -1.08837830E+00  1.57454618E+01
  27   27   27     Co   27  --   8.42401534E+01  2.83252886E+01 -2.28558613E+00  1.57864949E+01
  28   28   28     Co   27  --   8.56201900E+01  2.52326540E+01  9.37771919E-01  1.58021124E+01
  29   29   29     Rb   37  --   2.06146473E+02  3.45462656E+01 -3.18233151E+00  8.10655282E+00
  30   30   30     Rb   37  --   1.93886704E+02  3.54009483E+01  1.44307042E+00  8.12285419E+00
  31   31   31     Rb   37  --   2.00719111E+02  3.46901943E+01  5.70790278E-01  8.11748753E+00
  32   32   32     Rb   37  --   2.21205014E+02  3.46198314E+01  6.87782945E-01  8.11490212E+00
  33   33   33     Cs   55  --   2.47575160E+02  5.36681462E+01 -2.13257553E+00  8.11600496E+00
  34   34   34     Cs   55  --   2.45119826E+02  5.55525087E+01 -2.91053305E+00  8.11998989E+00
  35   35   35     Cs   55  --   2.62374491E+02  5.20431010E+01 -5.01510261E+00  8.11489836E+00
  36   36   36     Cs   55  --   2.63209594E+02  5.22232559E+01  3.12543853E+00  8.11493357E+00
  37   37   37     Tl   81  --   2.00465577E+02  8.16764345E+01 -2.14965648E-01  1.42360105E+01
  38   38   38     Tl   81  --   1.17969986E+02  7.61066705E+01 -6.23756293E-02  1.36146514E+01
  39   39   39     Tl   81  --   2.31393449E+02  7.42850639E+01  5.73695153E-01  1.41994403E+01
  40   40   40     Tl   81  --   1.20738718E+02  7.48976349E+01  5.40004629E-01  1.36032892E+01
------------------------------------------------------------------------------------------------
  Sum                            8.16749987E+03  1.19240186E+03  9.29212263E-12  3.67999995E+02
```

The error bar is the root of the sum of the squares of the two changes in each element's mean. It covers the settings and the choice between these two functionals, and not the choice of how to divide space.

| Element | First run (e) | Lighter settings (e) | HSE06 (e) | ± |
| --- | --- | --- | --- | --- |
| Cs | +0.879 | +0.881 | +0.884 | 0.004 |
| Rb | +0.882 | +0.884 | +0.885 | 0.002 |
| Tl | +1.061 | +1.063 | +1.087 | 0.023 |
| Co | +1.234 | +1.237 | +1.230 | 0.007 |
| Cl | -0.676 | -0.678 | -0.681 | 0.004 |

Hirshfeld's rule divides space otherwise. It shares the density at each point among the atoms in proportion to their free, neutral densities, and usually gives smaller charges. Here it was applied to the smooth valence density of the first run.

```
* Integrated atomic properties
# Integrable properties 1 to 4
# Id   cp   ncp   Name  Z   mult     Volume            Pop             Lap          electrons
  1    1    1      Cl   17  --   1.55529639E+02  1.69258103E+01 -1.07779578E+00  7.14212903E+00
  2    2    2      Cl   17  --   1.55886040E+02  1.69893010E+01 -1.09272797E+00  7.14420167E+00
  3    3    3      Cl   17  --   1.55899902E+02  1.70170900E+01 -1.07979868E+00  7.14204416E+00
  4    4    4      Cl   17  --   1.51254993E+02  1.74364123E+01 -1.13775505E+00  7.15047398E+00
  5    5    5      Cl   17  --   1.51987474E+02  1.80047536E+01 -1.15327825E+00  7.15881734E+00
  6    6    6      Cl   17  --   1.51375669E+02  1.75320761E+01 -1.13235109E+00  7.15452957E+00
  7    7    7      Cl   17  --   1.58497907E+02  1.72316732E+01 -1.09842439E+00  7.20795913E+00
  8    8    8      Cl   17  --   1.59439802E+02  1.71640937E+01 -1.09909813E+00  7.20431499E+00
  9    9    9      Cl   17  --   1.60128365E+02  1.69755486E+01 -1.08663043E+00  7.20421807E+00
  10   10   10     Cl   17  --   1.74513205E+02  1.78615734E+01 -9.02727078E-01  7.19203780E+00
  11   11   11     Cl   17  --   1.73983305E+02  1.69258401E+01 -9.35347125E-01  7.19412010E+00
  12   12   12     Cl   17  --   1.69272988E+02  1.74348152E+01 -9.11076762E-01  7.18963150E+00
  13   13   13     Cl   17  --   1.68303569E+02  1.70688585E+01 -9.71745654E-01  7.19580007E+00
  14   14   14     Cl   17  --   1.65877942E+02  1.72199866E+01 -9.39083387E-01  7.18724060E+00
  15   15   15     Cl   17  --   1.61142769E+02  1.68035787E+01 -1.02389612E+00  7.14237050E+00
  16   16   16     Cl   17  --   1.71930653E+02  1.72285405E+01 -1.01423346E+00  7.19075196E+00
  17   17   17     Cl   17  --   1.79948131E+02  1.73592964E+01 -9.75582732E-01  7.20564353E+00
  18   18   18     Cl   17  --   1.70925557E+02  1.69529516E+01 -1.02620280E+00  7.19745624E+00
  19   19   19     Cl   17  --   1.64524139E+02  1.68845511E+01 -1.04879358E+00  7.09336230E+00
  20   20   20     Cl   17  --   1.86016125E+02  1.68466976E+01 -9.69049417E-01  7.19289095E+00
  21   21   21     Cl   17  --   1.75414004E+02  1.71126020E+01 -1.00398832E+00  7.19036962E+00
  22   22   22     Cl   17  --   1.73815122E+02  1.70473096E+01 -9.69102489E-01  7.19388908E+00
  23   23   23     Cl   17  --   1.71781952E+02  1.72063597E+01 -9.34896402E-01  7.19540589E+00
  24   24   24     Cl   17  --   1.73161220E+02  1.70233305E+01 -1.02795027E+00  7.19983270E+00
  25   25   25     Co   27  --   1.22254835E+02  2.58888645E+01  1.49416231E+00  1.67877735E+01
  26   26   26     Co   27  --   1.27745127E+02  2.59894867E+01  1.49262098E+00  1.67863438E+01
  27   27   27     Co   27  --   1.56996286E+02  2.63886119E+01  1.21408644E+00  1.67508310E+01
  28   28   28     Co   27  --   1.68580467E+02  2.59381864E+01  1.20324198E+00  1.67732219E+01
  29   29   29     Rb   37  --   3.01646888E+02  3.65621547E+01  1.66186526E+00  8.73908890E+00
  30   30   30     Rb   37  --   2.93546417E+02  3.53590995E+01  1.76318241E+00  8.78258117E+00
  31   31   31     Rb   37  --   3.09140958E+02  3.54306296E+01  1.70691807E+00  8.75255736E+00
  32   32   32     Rb   37  --   3.63436452E+02  3.76530059E+01  1.65659234E+00  8.73219738E+00
  33   33   33     Cs   55  --   3.28240483E+02  6.49907807E+01  1.91367673E+00  8.78919542E+00
  34   34   34     Cs   55  --   3.22726081E+02  5.29770127E+01  1.93927267E+00  8.79605234E+00
  35   35   35     Cs   55  --   3.76620986E+02  5.33200738E+01  1.87822418E+00  8.77610234E+00
  36   36   36     Cs   55  --   3.61667830E+02  5.46023609E+01  1.85618348E+00  8.76712592E+00
  37   37   37     Tl   81  --   2.56865451E+02  7.67493059E+01  9.48395442E-01  1.47060354E+01
  38   38   38     Tl   81  --   1.91837291E+02  7.94909914E+01  1.39636647E+00  1.45750106E+01
  39   39   39     Tl   81  --   3.08392994E+02  7.81104211E+01  1.01379923E+00  1.46532974E+01
  40   40   40     Tl   81  --   1.97190848E+02  7.61404923E+01  1.47294735E+00  1.45630958E+01
------------------------------------------------------------------------------------------------
  Sum                            8.16749987E+03  1.19784453E+03 -7.30777661E-11  3.68000001E+02
```

critic2 took 44.9 s, reading the grids included, with 16 threads (AMD EPYC).

| Element | Valence | Mean N | Hirshfeld charge (e) | Bader charge (e) |
| --- | --- | --- | --- | --- |
| Cs | 9 | 8.782 | +0.218 | +0.879 |
| Rb | 9 | 8.752 | +0.248 | +0.882 |
| Tl | 15 | 14.624 | +0.376 | +1.061 |
| Co | 17 | 16.775 | +0.225 | +1.234 |
| Cl | 7 | 7.178 | -0.178 | -0.676 |

The nominal charges are oxidation states that were assumed with the composition, and not calculated, so they need not be this structure's. Against them the mean Bader charges are Cs +0.88 for +1 (88%), Rb +0.88 for +1 (88%), Tl +1.06 for +1 (106%), Co +1.23 for +3 (41%) and Cl -0.68 for -1 (68%).

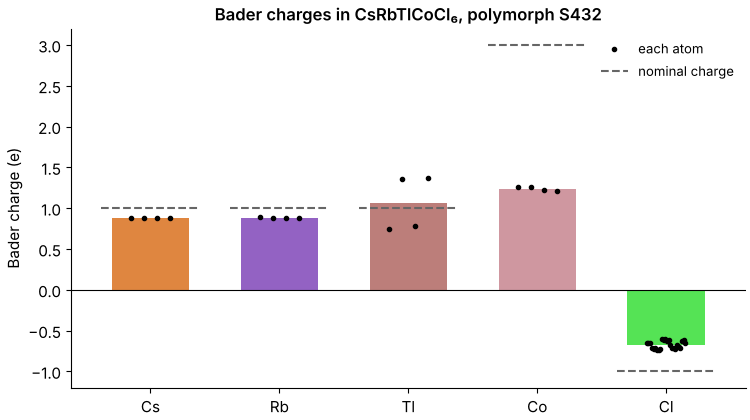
The Bader charge of each atom (dots) and each element's mean (bars), with the assumed nominal charges (dashed).

Neighbours are pairs with no third atom in the sphere that they span, and within 1.2 times either atom's nearest distance, with each distance scaled by the two covalent radii. A contact with under a fifth of the density of the densest one between the same elements is left out, as is one whose line dips twice. Along each pair's straight line the density of all electrons was interpolated, and its least value found. That lies close to the bond critical point of an unbent bond. It is low where closed shells touch, and higher where electrons are shared. Its place divides the distance into two radii.

| Pair | Distance (Å) | In the cell | Least density (e/Å³) | First radius (Å) | Second radius (Å) |
| --- | --- | --- | --- | --- | --- |
| Co3–Cl16 | 2.228 | 1 | 0.535 | 1.00 | 1.23 |
| Co4–Cl20 | 2.233 | 1 | 0.525 | 1.00 | 1.23 |
| Co3–Cl18 | 2.245 | 1 | 0.511 | 1.01 | 1.23 |
| Co4–Cl17 | 2.253 | 1 | 0.504 | 1.01 | 1.24 |
| Co4–Cl21 | 2.256 | 1 | 0.499 | 1.02 | 1.24 |
| Co3–Cl15 | 2.260 | 1 | 0.498 | 1.02 | 1.24 |
| Co4–Cl19 | 2.293 | 1 | 0.454 | 1.01 | 1.28 |
| Co2–Cl7 | 2.333 | 1 | 0.422 | 1.03 | 1.31 |
| Co2–Cl9 | 2.335 | 1 | 0.421 | 1.03 | 1.31 |
| Co2–Cl8 | 2.342 | 1 | 0.415 | 1.03 | 1.31 |
| Co3–Cl19 | 2.350 | 1 | 0.397 | 1.03 | 1.32 |
| Co1–Cl4 | 2.373 | 1 | 0.395 | 1.04 | 1.33 |
| Co1–Cl6 | 2.373 | 1 | 0.390 | 1.04 | 1.33 |
| Co1–Cl5 | 2.409 | 1 | 0.362 | 1.06 | 1.35 |
| Co1–Cl1 | 2.500 | 1 | 0.298 | 1.10 | 1.40 |
| Co1–Cl3 | 2.513 | 1 | 0.284 | 1.11 | 1.41 |
| Co1–Cl2 | 2.522 | 1 | 0.280 | 1.11 | 1.41 |
| Co2–Cl4 | 2.573 | 1 | 0.254 | 1.13 | 1.44 |
| Co2–Cl6 | 2.574 | 1 | 0.253 | 1.13 | 1.44 |
| Co2–Cl5 | 2.576 | 1 | 0.253 | 1.13 | 1.44 |
| Tl2–Cl10 | 2.520 | 1 | 0.457 | 1.26 | 1.26 |
| Tl2–Cl12 | 2.521 | 1 | 0.456 | 1.26 | 1.26 |
| Tl2–Cl11 | 2.534 | 1 | 0.444 | 1.27 | 1.27 |
| Tl4–Cl23 | 2.543 | 1 | 0.439 | 1.27 | 1.27 |
| Tl4–Cl14 | 2.544 | 1 | 0.437 | 1.27 | 1.27 |
| Tl4–Cl22 | 2.560 | 1 | 0.424 | 1.28 | 1.28 |
| Tl4–Cl13 | 2.574 | 1 | 0.411 | 1.29 | 1.29 |
| Tl4–Cl24 | 2.606 | 1 | 0.381 | 1.30 | 1.30 |
| Tl2–Cl3 | 2.672 | 1 | 0.337 | 1.31 | 1.36 |
| Tl2–Cl2 | 2.675 | 1 | 0.334 | 1.31 | 1.36 |
| Tl2–Cl1 | 2.678 | 1 | 0.333 | 1.31 | 1.37 |
| Tl4–Cl15 | 2.879 | 1 | 0.213 | 1.41 | 1.47 |
| Tl1–Cl9 | 2.958 | 1 | 0.178 | 1.48 | 1.48 |
| Tl1–Cl8 | 2.964 | 1 | 0.177 | 1.48 | 1.48 |
| Tl1–Cl7 | 3.015 | 1 | 0.161 | 1.51 | 1.51 |
| Tl3–Cl20 | 3.042 | 1 | 0.152 | 1.52 | 1.52 |
| Tl1–Cl13 | 3.070 | 1 | 0.148 | 1.57 | 1.50 |
| Tl1–Cl14 | 3.072 | 1 | 0.148 | 1.57 | 1.51 |
| Tl1–Cl24 | 3.073 | 1 | 0.147 | 1.54 | 1.54 |
| Tl3–Cl11 | 3.102 | 1 | 0.135 | 1.58 | 1.52 |
| Tl3–Cl21 | 3.131 | 1 | 0.135 | 1.57 | 1.57 |
| Tl3–Cl12 | 3.133 | 1 | 0.126 | 1.57 | 1.57 |
| Tl3–Cl10 | 3.164 | 1 | 0.118 | 1.61 | 1.55 |
| Tl3–Cl17 | 3.227 | 1 | 0.111 | 1.61 | 1.61 |
| Co1–Co2 | 3.057 | 1 | 0.110 | 1.62 | 1.44 |
| Tl2–Co1 | 3.364 | 1 | 0.095 | 1.75 | 1.61 |
| Rb4–Cl18 | 3.187 | 1 | 0.094 | 1.56 | 1.63 |
| Rb3–Cl18 | 3.204 | 1 | 0.092 | 1.57 | 1.63 |
| Rb2–Cl14 | 3.240 | 1 | 0.085 | 1.59 | 1.65 |
| Rb2–Cl13 | 3.244 | 1 | 0.085 | 1.59 | 1.65 |
| Rb4–Cl21 | 3.262 | 1 | 0.082 | 1.60 | 1.66 |
| Rb3–Cl15 | 3.273 | 1 | 0.079 | 1.60 | 1.67 |
| Rb2–Cl18 | 3.284 | 1 | 0.078 | 1.61 | 1.67 |
| Rb4–Cl17 | 3.298 | 1 | 0.078 | 1.62 | 1.68 |
| Rb3–Cl23 | 3.311 | 1 | 0.070 | 1.62 | 1.69 |
| Rb2–Cl23 | 3.338 | 1 | 0.070 | 1.64 | 1.70 |
| Rb2–Cl22 | 3.370 | 1 | 0.066 | 1.65 | 1.72 |
| Rb4–Cl16 | 3.377 | 1 | 0.062 | 1.65 | 1.72 |
| Rb3–Cl21 | 3.403 | 1 | 0.060 | 1.67 | 1.74 |
| Rb1–Cl24 | 3.413 | 1 | 0.058 | 1.67 | 1.74 |
| Rb3–Cl16 | 3.451 | 1 | 0.056 | 1.66 | 1.79 |
| Rb2–Cl15 | 3.467 | 1 | 0.052 | 1.70 | 1.77 |
| Rb1–Cl6 | 3.475 | 1 | 0.049 | 1.70 | 1.77 |
| Rb1–Cl4 | 3.477 | 1 | 0.049 | 1.70 | 1.77 |
| Rb4–Cl19 | 3.495 | 1 | 0.048 | 1.71 | 1.78 |
| Rb1–Cl5 | 3.499 | 1 | 0.047 | 1.71 | 1.78 |
| Rb4–Cl20 | 3.502 | 1 | 0.051 | 1.68 | 1.82 |
| Rb3–Cl19 | 3.509 | 1 | 0.046 | 1.72 | 1.79 |
| Rb3–Cl22 | 3.528 | 1 | 0.044 | 1.73 | 1.80 |
| Rb2–Cl16 | 3.537 | 1 | 0.045 | 1.73 | 1.80 |
| Rb1–Cl8 | 3.551 | 1 | 0.046 | 1.70 | 1.85 |
| Rb1–Cl9 | 3.558 | 1 | 0.046 | 1.71 | 1.85 |
| Rb1–Cl7 | 3.592 | 1 | 0.043 | 1.72 | 1.87 |
| Rb1–Cl8 | 3.669 | 1 | 0.036 | 1.76 | 1.91 |
| Rb1–Cl7 | 3.738 | 1 | 0.032 | 1.79 | 1.94 |
| Rb1–Cl9 | 3.783 | 1 | 0.029 | 1.82 | 1.97 |
| Rb2–Cl22 | 3.903 | 1 | 0.023 | 1.87 | 2.03 |
| Cs2–Cl7 | 3.510 | 1 | 0.070 | 1.79 | 1.72 |
| Cs3–Cl17 | 3.514 | 1 | 0.068 | 1.79 | 1.72 |
| Cs2–Cl8 | 3.524 | 1 | 0.068 | 1.80 | 1.73 |
| Cs4–Cl14 | 3.527 | 1 | 0.067 | 1.80 | 1.73 |
| Cs2–Cl9 | 3.534 | 1 | 0.067 | 1.80 | 1.73 |
| Cs2–Cl5 | 3.574 | 1 | 0.062 | 1.82 | 1.75 |
| Cs4–Cl13 | 3.585 | 1 | 0.060 | 1.83 | 1.76 |
| Cs1–Cl4 | 3.589 | 1 | 0.058 | 1.83 | 1.76 |
| Cs1–Cl2 | 3.602 | 1 | 0.058 | 1.84 | 1.76 |
| Cs3–Cl11 | 3.604 | 1 | 0.059 | 1.84 | 1.77 |
| Cs3–Cl3 | 3.605 | 1 | 0.056 | 1.84 | 1.77 |
| Cs4–Cl7 | 3.605 | 1 | 0.060 | 1.84 | 1.77 |
| Cs1–Cl6 | 3.608 | 1 | 0.056 | 1.84 | 1.77 |
| Cs1–Cl5 | 3.608 | 1 | 0.056 | 1.84 | 1.77 |
| Cs1–Cl2 | 3.611 | 1 | 0.057 | 1.84 | 1.77 |
| Cs3–Cl11 | 3.611 | 1 | 0.058 | 1.84 | 1.77 |
| Cs3–Cl12 | 3.619 | 1 | 0.057 | 1.85 | 1.77 |
| Cs2–Cl6 | 3.620 | 1 | 0.057 | 1.85 | 1.77 |
| Cs4–Cl23 | 3.621 | 1 | 0.056 | 1.85 | 1.77 |
| Cs3–Cl2 | 3.622 | 1 | 0.054 | 1.85 | 1.77 |
| Cs1–Cl3 | 3.636 | 1 | 0.054 | 1.85 | 1.78 |
| Cs4–Cl24 | 3.636 | 1 | 0.055 | 1.85 | 1.78 |
| Cs2–Cl5 | 3.642 | 1 | 0.054 | 1.86 | 1.78 |
| Cs2–Cl4 | 3.654 | 1 | 0.053 | 1.86 | 1.79 |
| Cs1–Cl1 | 3.655 | 1 | 0.053 | 1.86 | 1.79 |
| Cs3–Cl10 | 3.658 | 1 | 0.053 | 1.87 | 1.79 |
| Cs3–Cl1 | 3.662 | 1 | 0.050 | 1.87 | 1.79 |
| Cs1–Cl1 | 3.664 | 1 | 0.052 | 1.87 | 1.80 |
| Cs2–Cl4 | 3.670 | 1 | 0.051 | 1.87 | 1.80 |
| Cs3–Cl10 | 3.680 | 1 | 0.051 | 1.88 | 1.80 |
| Cs1–Cl3 | 3.693 | 1 | 0.049 | 1.88 | 1.81 |
| Cs2–Cl6 | 3.711 | 1 | 0.048 | 1.89 | 1.82 |
| Cs3–Cl12 | 3.714 | 1 | 0.048 | 1.89 | 1.82 |
| Cs1–Cl12 | 3.731 | 1 | 0.046 | 1.90 | 1.83 |
| Cs4–Cl22 | 3.741 | 1 | 0.045 | 1.91 | 1.83 |
| Cs4–Cl24 | 3.771 | 1 | 0.043 | 1.92 | 1.85 |
| Cs2–Cl1 | 3.777 | 1 | 0.039 | 1.93 | 1.85 |
| Cs1–Cl11 | 3.796 | 1 | 0.040 | 1.94 | 1.86 |
| Cs2–Cl3 | 3.814 | 1 | 0.036 | 1.95 | 1.87 |
| Cs2–Cl2 | 3.817 | 1 | 0.036 | 1.95 | 1.87 |
| Cs4–Cl8 | 3.885 | 1 | 0.035 | 1.98 | 1.90 |
| Cs4–Cl9 | 3.885 | 1 | 0.035 | 1.98 | 1.90 |
| Cs1–Cl10 | 3.892 | 1 | 0.034 | 1.98 | 1.91 |
| Cs4–Cl13 | 3.951 | 1 | 0.031 | 2.02 | 1.94 |
| Cs4–Cl14 | 4.198 | 1 | 0.020 | 2.10 | 2.10 |
| Rb4–Co4 | 3.854 | 1 | 0.032 | 1.89 | 1.97 |
| Cs4–Tl1 | 4.075 | 1 | 0.029 | 2.04 | 2.04 |
| Cs3–Tl2 | 4.313 | 1 | 0.025 | 2.11 | 2.20 |
| Cs3–Tl2 | 4.341 | 1 | 0.025 | 2.13 | 2.21 |
| Cs3–Tl2 | 4.344 | 1 | 0.024 | 2.13 | 2.22 |
| Cs4–Tl1 | 4.507 | 1 | 0.015 | 2.25 | 2.25 |
| Cs4–Tl1 | 4.548 | 1 | 0.015 | 2.23 | 2.32 |

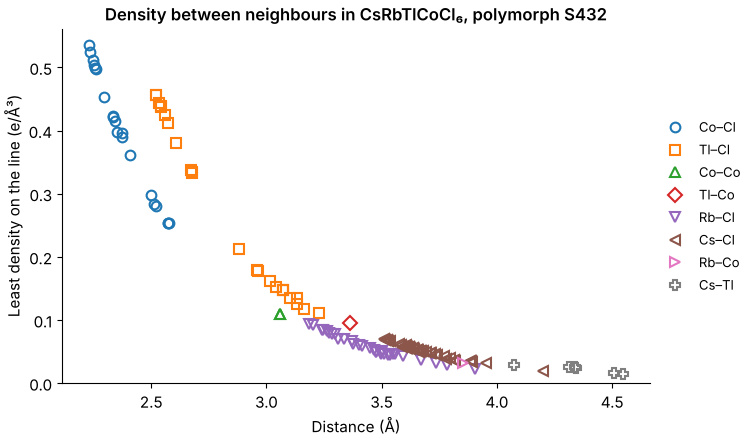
The least electron density on the straight line between each pair of neighbours, against their distance.

This is the density in e/Å³ along the densest contact of each pair of elements, against the share of the way from the first atom to the second.

| Share | Co–Cl, 2.23 Å | Tl–Cl, 2.52 Å | Co–Co, 3.06 Å | Tl–Co, 3.36 Å | Rb–Cl, 3.19 Å | Cs–Cl, 3.51 Å | Rb–Co, 3.85 Å | Cs–Tl, 4.07 Å |
| --- | --- | --- | --- | --- | --- | --- | --- | --- |
| 0.15 | 22.9 | 30.3 | 12.2 | 13.3 | 5.79 | 8.61 | 3.15 | 4.22 |
| 0.20 | 10.9 | 13.4 | 3.82 | 4.7 | 2.51 | 2.4 | 1.58 | 1.51 |
| 0.25 | 4.49 | 6.22 | 1.31 | 1.66 | 1.42 | 1.22 | 0.725 | 0.767 |
| 0.30 | 1.9 | 2.81 | 0.539 | 0.654 | 0.737 | 0.668 | 0.304 | 0.364 |
| 0.35 | 0.929 | 1.35 | 0.276 | 0.303 | 0.362 | 0.345 | 0.126 | 0.164 |
| 0.40 | 0.601 | 0.748 | 0.176 | 0.169 | 0.182 | 0.175 | 0.0572 | 0.0736 |
| 0.45 | 0.535 | 0.514 | 0.132 | 0.116 | 0.108 | 0.0959 | 0.0348 | 0.0382 |
| 0.50 | 0.598 | 0.457 | 0.113 | 0.097 | 0.0951 | 0.0701 | 0.0318 | 0.0292 |
| 0.55 | 0.75 | 0.51 | 0.111 | 0.0988 | 0.127 | 0.0811 | 0.0386 | 0.037 |
| 0.60 | 0.982 | 0.66 | 0.127 | 0.122 | 0.208 | 0.131 | 0.0534 | 0.0652 |
| 0.65 | 1.3 | 0.911 | 0.179 | 0.182 | 0.369 | 0.24 | 0.0814 | 0.131 |
| 0.70 | 1.67 | 1.27 | 0.341 | 0.34 | 0.659 | 0.458 | 0.139 | 0.287 |
| 0.75 | 2.03 | 1.69 | 0.89 | 0.816 | 1.13 | 0.858 | 0.303 | 0.696 |
| 0.80 | 2.85 | 2.17 | 2.85 | 2.46 | 1.73 | 1.47 | 0.949 | 2 |
| 0.85 | 9.12 | 5.08 | 9.74 | 8.62 | 2.45 | 2.14 | 4.02 | 6.89 |

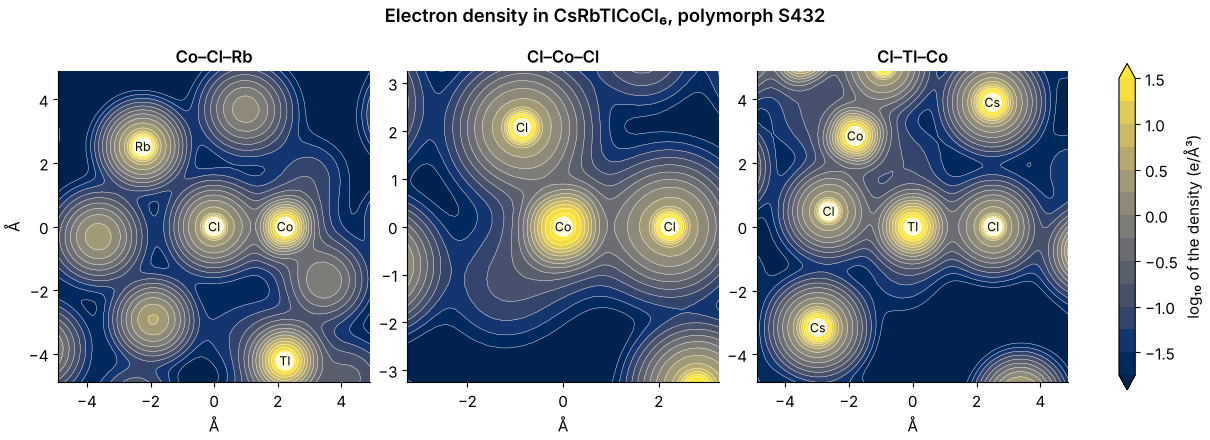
The density of all electrons in planes through Co–Cl–Rb, Cl–Co–Cl and Cl–Tl–Co, with contours a quarter of a decade apart. Atoms within 0.35 Å of a plane are labelled.

The electron localisation function, ELF, is near 1 where electrons pair, 0.5 in a uniform gas, and near 0 between closed shells. It was found from the smooth valence orbitals, as the mean of the two spins', on a grid of 48×48×160 points, so it is only qualitative near a nucleus, and means nothing inside the cores. These are its values along the same lines.

| Share | Co–Cl | Tl–Cl | Co–Co | Tl–Co | Rb–Cl | Cs–Cl | Rb–Co | Cs–Tl |
| --- | --- | --- | --- | --- | --- | --- | --- | --- |
| 0.25 | 0.38 | 0.15 | 0.45 | 0.26 | 0.89 | 0.91 | 0.86 | 0.90 |
| 0.30 | 0.23 | 0.21 | 0.31 | 0.30 | 0.85 | 0.88 | 0.73 | 0.84 |
| 0.35 | 0.12 | 0.30 | 0.19 | 0.21 | 0.68 | 0.80 | 0.36 | 0.69 |
| 0.40 | 0.11 | 0.30 | 0.13 | 0.12 | 0.28 | 0.50 | 0.06 | 0.28 |
| 0.45 | 0.23 | 0.25 | 0.10 | 0.08 | 0.06 | 0.11 | 0.02 | 0.04 |
| 0.50 | 0.49 | 0.29 | 0.08 | 0.06 | 0.04 | 0.04 | 0.02 | 0.02 |
| 0.55 | 0.72 | 0.49 | 0.07 | 0.06 | 0.21 | 0.09 | 0.04 | 0.05 |
| 0.60 | 0.83 | 0.70 | 0.05 | 0.08 | 0.61 | 0.41 | 0.06 | 0.23 |
| 0.65 | 0.86 | 0.80 | 0.06 | 0.14 | 0.82 | 0.74 | 0.07 | 0.39 |
| 0.70 | 0.85 | 0.83 | 0.09 | 0.25 | 0.88 | 0.84 | 0.08 | 0.42 |
| 0.75 | 0.79 | 0.80 | 0.16 | 0.41 | 0.90 | 0.89 | 0.11 | 0.43 |

| Pair | Mean ELF where the density is least |
| --- | --- |
| Co–Cl | 0.17 |
| Tl–Cl | 0.17 |
| Co–Co | 0.07 |
| Tl–Co | 0.06 |
| Rb–Cl | 0.03 |
| Cs–Cl | 0.03 |
| Rb–Co | 0.02 |
| Cs–Tl | 0.01 |

Its maxima above 0.6 that lie over 0.45 Å from every nucleus mark bonding pairs, lone pairs, or the closed outer shell of an anion or a cation. One this close to a heavy atom can lie inside its core. In a void with almost no density the function is unreliable. Those over 0.5 Å beyond the nearest atom's covalent radius aren't listed. This is the highest beside each site.

| Nearest site | ELF | Fractional position | Distance (Å) | Next nearest | Its distance (Å) |
| --- | --- | --- | --- | --- | --- |
| Cs4 | 0.91 | 0.646 0.708 0.919 | 0.91 | Cl23 | 2.98 |
| Cs2 | 0.91 | 0.125 0.958 0.162 | 0.89 | Cl5 | 3.01 |
| Cs3 | 0.91 | 0.188 0.688 0.431 | 0.90 | Cl17 | 3.10 |
| Cs1 | 0.91 | 0.354 0.146 0.262 | 0.89 | Cl4 | 2.85 |
| Cl23 | 0.90 | 0.542 0.604 0.856 | 0.80 | Tl4 | 2.82 |
| Cl19 | 0.90 | 0.875 0.771 0.650 | 0.81 | Co4 | 2.74 |
| Cl3 | 0.90 | 0.042 0.562 0.294 | 0.78 | Co1 | 2.84 |
| Cl12 | 0.90 | 0.542 0.229 0.388 | 0.80 | Tl2 | 2.86 |
| Cl10 | 0.90 | 0.208 0.250 0.394 | 0.79 | Tl2 | 2.81 |
| Cl1 | 0.90 | 0.396 0.562 0.294 | 0.82 | Co1 | 2.85 |
| Cl15 | 0.90 | 0.000 0.729 0.781 | 0.81 | Co3 | 2.67 |
| Cl6 | 0.90 | 0.438 0.479 0.181 | 0.80 | Co1 | 2.77 |
| Cl2 | 0.90 | 0.833 0.125 0.294 | 0.82 | Cs1 | 2.86 |
| Cl22 | 0.90 | 0.500 0.979 0.850 | 0.77 | Tl4 | 2.81 |
| Cl14 | 0.90 | 0.021 0.229 0.881 | 0.79 | Rb2 | 2.45 |
| Cl11 | 0.90 | 0.562 0.854 0.388 | 0.77 | Tl2 | 2.76 |
| Cl13 | 0.90 | 0.042 0.833 0.888 | 0.77 | Rb2 | 2.49 |
| Rb2 | 0.90 | 0.854 0.125 0.831 | 0.77 | Cl23 | 2.88 |
| Rb4 | 0.90 | 0.792 0.333 0.625 | 0.74 | Cl18 | 2.79 |
| Cl4 | 0.90 | 0.083 0.479 0.181 | 0.81 | Co1 | 2.74 |
| Cl16 | 0.90 | 0.625 0.271 0.731 | 0.81 | Co3 | 2.69 |
| Cl5 | 0.90 | 0.667 0.896 0.181 | 0.79 | Co1 | 2.73 |
| Cl20 | 0.90 | 0.396 0.271 0.594 | 0.78 | Co4 | 2.65 |
| Rb3 | 0.90 | 0.458 0.792 0.719 | 0.75 | Cl18 | 2.85 |
| Cl17 | 0.90 | 0.021 0.917 0.494 | 0.81 | Co4 | 2.71 |
| Rb1 | 0.90 | 0.479 0.188 0.081 | 0.75 | Cl9 | 3.06 |
| Cl24 | 0.90 | 0.438 0.271 0.981 | 0.80 | Rb1 | 2.72 |
| Cl18 | 0.90 | 0.062 0.229 0.675 | 0.78 | Rb4 | 2.45 |
| Cl21 | 0.90 | 0.458 0.812 0.625 | 0.76 | Rb3 | 2.69 |
| Cl9 | 0.89 | 0.000 0.688 0.075 | 0.81 | Co2 | 2.73 |
| Cl7 | 0.89 | 0.292 0.771 0.088 | 0.78 | Co2 | 2.71 |
| Cl8 | 0.89 | 0.771 0.250 0.075 | 0.79 | Co2 | 2.71 |

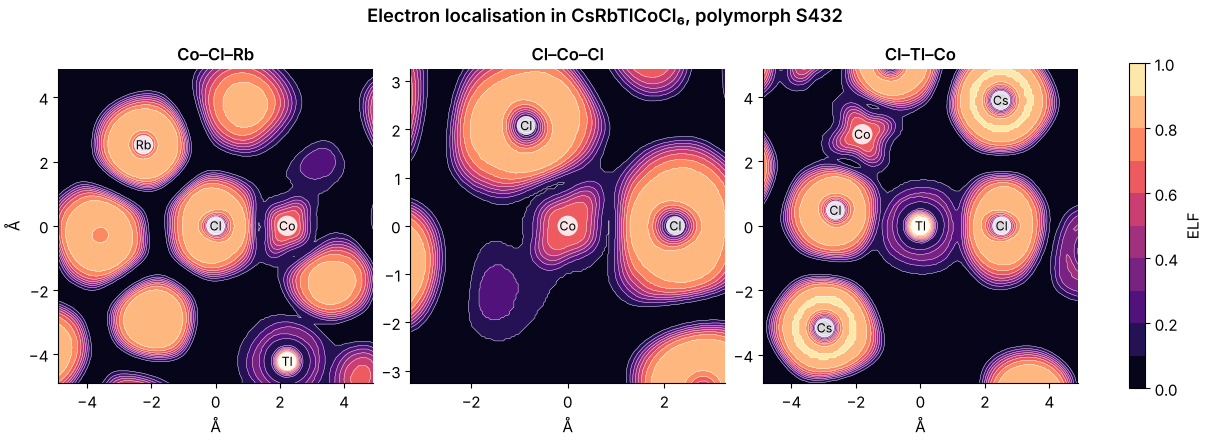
The electron localisation function of the valence electrons in planes through Co–Cl–Rb, Cl–Co–Cl and Cl–Tl–Co. Atoms within 0.35 Å of a plane are labelled, and values inside their cores mean nothing. Any specks or ragged edges where the density is low are numerical noise.

VASP averages an electron's electrostatic energy in the smooth density over a small sphere round each nucleus. Between atoms of one element, a lower energy tends to bind the core electrons more tightly. It isn't a core level, which also feels exchange and correlation, and the true shape of the atom's own shells inside its sphere. So calculated core levels can split by more or less. These are VASP's values in eV, with the atoms in order of atomic number.

```
 average (electrostatic) potential at core
       1-152.0689       2-152.0983       3-152.0809       4-151.4388       5-151.3808
       6-151.3828       7-150.8758       8-150.8974       9-150.8613      10-151.9918
      11-152.0593      12-152.0036      13-151.3323      14-151.3612      15-151.8881
      16-151.5681      17-151.9305      18-151.7171      19-152.5091      20-151.8977
      21-151.9630      22-151.3516      23-151.3751      24-151.3440      25 -94.9424
      26 -94.3041      27 -94.9991      28 -95.1121      29 -58.6374      30 -58.5397
      31 -59.0416      32 -59.2977      33 -75.9864      34 -75.5455      35 -76.3028
      36 -75.6919      37 -56.0964      38 -57.9605      39 -57.0809      40 -57.3513
```

| Site | Energy at the core (eV) | Below the element's mean (eV) | Madelung potential of the Bader charges (V) | Of the nominal charges (V) |
| --- | --- | --- | --- | --- |
| Cs1 | -75.986 | +0.10 | -5.86 | -7.59 |
| Cs2 | -75.546 | -0.34 | -6.88 | -3.99 |
| Cs3 | -76.303 | +0.42 | -5.33 | -9.90 |
| Cs4 | -75.692 | -0.19 | -6.65 | -13.65 |
| Rb1 | -58.637 | -0.24 | -7.43 | -6.90 |
| Rb2 | -58.540 | -0.34 | -6.82 | -12.42 |
| Rb3 | -59.042 | +0.16 | -6.31 | -5.13 |
| Rb4 | -59.298 | +0.42 | -5.68 | -0.98 |
| Tl1 | -56.096 | -1.03 | -7.27 | -13.33 |
| Tl2 | -57.961 | +0.84 | -10.00 | -12.85 |
| Tl3 | -57.081 | -0.04 | -5.87 | -7.00 |
| Tl4 | -57.351 | +0.23 | -11.82 | -18.95 |
| Co1 | -94.942 | +0.10 | -10.75 | -18.69 |
| Co2 | -94.304 | -0.54 | -12.41 | -18.86 |
| Co3 | -94.999 | +0.16 | -10.75 | -18.75 |
| Co4 | -95.112 | +0.27 | -10.25 | -15.67 |
| Cl1 | -152.069 | +0.43 | +6.50 | +9.40 |
| Cl2 | -152.098 | +0.46 | +6.60 | +9.37 |
| Cl3 | -152.081 | +0.44 | +6.52 | +9.33 |
| Cl4 | -151.439 | -0.20 | +6.22 | +16.15 |
| Cl5 | -151.381 | -0.26 | +6.22 | +15.98 |
| Cl6 | -151.383 | -0.26 | +6.21 | +16.12 |
| Cl7 | -150.876 | -0.76 | +5.30 | +10.88 |
| Cl8 | -150.897 | -0.74 | +5.15 | +10.67 |
| Cl9 | -150.861 | -0.78 | +5.05 | +10.54 |
| Cl10 | -151.992 | +0.35 | +5.60 | +3.94 |
| Cl11 | -152.059 | +0.42 | +5.95 | +4.26 |
| Cl12 | -152.004 | +0.36 | +5.60 | +3.80 |
| Cl13 | -151.332 | -0.31 | +4.65 | -1.10 |
| Cl14 | -151.361 | -0.28 | +4.56 | -1.14 |
| Cl15 | -151.888 | +0.25 | +6.21 | +8.48 |
| Cl16 | -151.568 | -0.07 | +6.47 | +14.71 |
| Cl17 | -151.930 | +0.29 | +6.90 | +14.09 |
| Cl18 | -151.717 | +0.08 | +6.76 | +14.93 |
| Cl19 | -152.509 | +0.87 | +7.38 | +20.39 |
| Cl20 | -151.898 | +0.26 | +6.78 | +16.79 |
| Cl21 | -151.963 | +0.32 | +6.92 | +17.28 |
| Cl22 | -151.352 | -0.29 | +4.76 | +1.31 |
| Cl23 | -151.375 | -0.27 | +4.67 | +0.66 |
| Cl24 | -151.344 | -0.30 | +4.73 | +0.31 |

The Madelung potentials are Ewald sums over point charges at the other nuclei. A higher one binds electrons more tightly, but it leaves out the atom's own charge and the shapes of its neighbours, so it need not follow small shifts. Their energy, E = ½ Σ qV, is -2.94 eV per atom with the Bader charges and -6.95 with the nominal ones.

## Thermal expansion and heat capacity of polymorph S432

The phonons here are calculated in the learned interatomic potential that was used for the structure search.

A harmonic crystal doesn't expand. A real one does because its frequencies change with strain, so that straining it can lower the phonons' free energy at the cost of some elastic energy. Two routes are taken. The first expands to first order about the static structure, which gives every direction. The second finds the least of the free energy over several volumes, which also gives the bulk modulus against temperature, but it keeps the static shape of the cell at each volume. Neither includes the change of frequency that the phonons' own amplitudes bring.

### Polymorph S432

The structure (P1, 40 atoms) was taken from DFT and relaxed again in the learned potential, since phonons need a structure at rest in the forces that are used. Its volume went from 30.258 to 30.111 Å³ per atom, a change of −0.5%, and the furthest that an atom moved within the cell was 0.119 Å. The conventional cell is then a = 7.178, b = 7.275 and c = 26.675 Å, with α = 82.9°, β = 89.7° and γ = 60.8°.

The force constants come from moving each of the 40 atoms of the primitive cell by ±0.02 Å along three axes, in a supercell of 1400 atoms. On a mesh of 12×12×2 wave vectors, which avoids Γ, the frequencies reach 10.44 THz and average 3.68 THz. As interpolated, the lowest is imaginary, at 0.21i THz, and the 0.19% of the modes that are imaginary or under 0.1 THz are left out of every sum.

The softest interpolated modes were calculated again in supercells that hold their wave vectors, which are given in the conventional cell's reciprocal axes.

| q | Atoms in the supercell | Lowest mode as interpolated (THz) | Calculated directly (THz) |
| --- | --- | --- | --- |
| (1/2, 0, 0) | 80 | 0.24i | 0.26i |

The mesh's modes are spread as follows, per atom of the crystal. Each mode is divided among the elements by their shares of its kinetic energy.

| Frequency (THz) | All | Cl | Co | Rb | Cs | Tl |
| --- | --- | --- | --- | --- | --- | --- |
| 0.00 to 0.35 | 0.0198 | 0.0071 | 0.0014 | 0.0046 | 0.0019 | 0.0048 |
| 0.35 to 0.70 | 0.0993 | 0.0348 | 0.0059 | 0.0217 | 0.0112 | 0.0257 |
| 0.70 to 1.04 | 0.1759 | 0.0513 | 0.0082 | 0.0316 | 0.0313 | 0.0535 |
| 1.04 to 1.39 | 0.2418 | 0.0588 | 0.0119 | 0.0423 | 0.0732 | 0.0555 |
| 1.39 to 1.74 | 0.2924 | 0.0740 | 0.0145 | 0.0584 | 0.1053 | 0.0401 |
| 1.74 to 2.09 | 0.2163 | 0.0860 | 0.0123 | 0.0469 | 0.0459 | 0.0252 |
| 2.09 to 2.44 | 0.2134 | 0.1103 | 0.0201 | 0.0352 | 0.0204 | 0.0273 |
| 2.44 to 2.79 | 0.1306 | 0.0853 | 0.0145 | 0.0161 | 0.0030 | 0.0117 |
| 2.79 to 3.13 | 0.1687 | 0.1261 | 0.0148 | 0.0146 | 0.0022 | 0.0111 |
| 3.13 to 3.48 | 0.1701 | 0.1389 | 0.0137 | 0.0077 | 0.0020 | 0.0078 |
| 3.48 to 3.83 | 0.1491 | 0.1207 | 0.0166 | 0.0059 | 0.0012 | 0.0047 |
| 3.83 to 4.18 | 0.1467 | 0.1208 | 0.0144 | 0.0061 | 0.0008 | 0.0047 |
| 4.18 to 4.53 | 0.0891 | 0.0760 | 0.0057 | 0.0039 | 0.0003 | 0.0032 |
| 4.53 to 4.87 | 0.1083 | 0.0846 | 0.0187 | 0.0024 | 0.0005 | 0.0022 |
| 4.87 to 5.22 | 0.1043 | 0.0940 | 0.0083 | 0.0011 | 0.0003 | 0.0006 |
| 5.22 to 5.57 | 0.0406 | 0.0386 | 0.0018 | 0.0001 | 0.0001 | 0.0001 |
| 5.57 to 5.92 | 0.0465 | 0.0399 | 0.0062 | 0.0001 | 0.0001 | 0.0002 |
| 5.92 to 6.27 | 0.0080 | 0.0063 | 0.0016 | 0.0000 | 0.0000 | 0.0001 |
| 6.27 to 6.62 | 0.0238 | 0.0180 | 0.0050 | 0.0000 | 0.0000 | 0.0008 |
| 6.62 to 6.96 | 0.0398 | 0.0327 | 0.0051 | 0.0000 | 0.0000 | 0.0019 |
| 6.96 to 7.31 | 0.0674 | 0.0507 | 0.0157 | 0.0000 | 0.0000 | 0.0009 |
| 7.31 to 7.66 | 0.0823 | 0.0640 | 0.0124 | 0.0000 | 0.0000 | 0.0058 |
| 7.66 to 8.01 | 0.0396 | 0.0317 | 0.0039 | 0.0000 | 0.0000 | 0.0040 |
| 8.01 to 8.36 | 0.0804 | 0.0666 | 0.0098 | 0.0000 | 0.0000 | 0.0039 |
| 8.36 to 8.70 | 0.0891 | 0.0801 | 0.0069 | 0.0001 | 0.0000 | 0.0020 |
| 8.70 to 9.05 | 0.0519 | 0.0433 | 0.0076 | 0.0000 | 0.0000 | 0.0009 |
| 9.05 to 9.40 | 0.0259 | 0.0153 | 0.0104 | 0.0000 | 0.0000 | 0.0001 |
| 9.40 to 9.75 | 0.0250 | 0.0147 | 0.0102 | 0.0000 | 0.0000 | 0.0000 |
| 9.75 to 10.10 | 0.0208 | 0.0120 | 0.0088 | 0.0000 | 0.0000 | 0.0001 |
| 10.10 to 10.45 | 0.0292 | 0.0159 | 0.0132 | 0.0000 | 0.0000 | 0.0000 |

#### Heat capacity and entropy

With x = hν/kT, a mode adds k·x²eˣ/(eˣ − 1)² to the heat capacity, k[x/(eˣ − 1) − ln(1 − e⁻ˣ)] to the entropy, and hν/2 + kT ln(1 − e⁻ˣ) to the free energy. These are averaged over the mesh, and given per atom. The mean square frequency is 20.11 THz², which corresponds to a Debye temperature of (h/k)·√(5⟨ν²⟩/3) = 278 K.

| T (K) | Free energy (meV) | Energy (meV) | Entropy (k) | Cv (k) | Cv (J/(g K)) |
| --- | --- | --- | --- | --- | --- |
| 0 | 22.83 | 22.83 | 0.0000 | 0.0000 | 0.0000 |
| 30 | 22.29 | 23.82 | 0.5915 | 0.9309 | 0.1115 |
| 40 | 21.65 | 24.76 | 0.9042 | 1.2473 | 0.1493 |
| 50 | 20.73 | 25.95 | 1.2112 | 1.5051 | 0.1802 |
| 75 | 17.35 | 29.73 | 1.9160 | 1.9669 | 0.2355 |
| 100 | 12.55 | 34.31 | 2.5253 | 2.2621 | 0.2709 |
| 125 | 6.53 | 39.41 | 3.0524 | 2.4563 | 0.2941 |
| 150 | −0.56 | 44.85 | 3.5126 | 2.5873 | 0.3098 |
| 200 | −17.41 | 56.37 | 4.2807 | 2.7426 | 0.3284 |
| 250 | −37.24 | 68.38 | 4.9025 | 2.8254 | 0.3383 |
| 300 | −59.51 | 80.67 | 5.4223 | 2.8739 | 0.3441 |
| 350 | −83.85 | 93.12 | 5.8677 | 2.9044 | 0.3478 |
| 400 | −109.99 | 105.68 | 6.2570 | 2.9247 | 0.3502 |
| 450 | −137.71 | 118.31 | 6.6023 | 2.9389 | 0.3519 |
| 500 | −166.84 | 131.00 | 6.9125 | 2.9492 | 0.3531 |
| 600 | −228.80 | 156.48 | 7.4515 | 2.9628 | 0.3548 |
| 700 | −295.03 | 182.05 | 7.9089 | 2.9711 | 0.3558 |
| 800 | −364.93 | 207.68 | 8.3060 | 2.9765 | 0.3564 |
| 900 | −438.05 | 233.34 | 8.6569 | 2.9803 | 0.3569 |
| 1000 | −514.02 | 259.04 | 8.9710 | 2.9829 | 0.3572 |

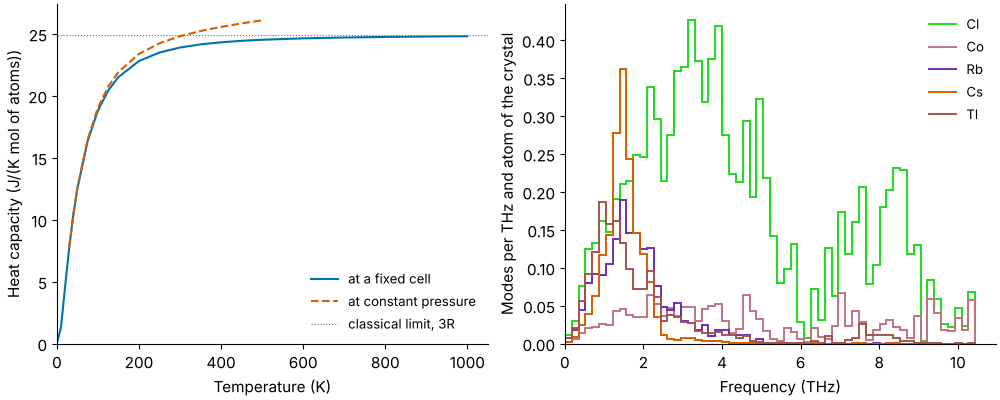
The lattice's heat capacity in S432 (left), and the density of the phonons from which it comes, divided among the elements by their shares of each mode's kinetic energy (right). The curve at constant pressure ends before the strain from warming passes 1.7% in the mean or 3% in one direction.

#### Stiffness

The cell was strained by ±0.6% in each of the six Voigt directions, with shears as engineering strains, and its atoms were relaxed each time. x, y and z are the Cartesian axes in which the conventional cell's unit vectors are a = (1.000, −0.003, 0.001), b = (0.490, 0.872, 0.001), c = (0.004, 0.137, 0.991). Stresses are in GPa, and positive in tension.

| Strain | xx | yy | zz | yz | xz | xy | Energy (meV/atom) | Largest shift (Å) |
| --- | --- | --- | --- | --- | --- | --- | --- | --- |
| +xx | 0.145 | 0.064 | 0.068 | −0.004 | 0.006 | −0.009 | 0.085 | 0.030 |
| −xx | −0.156 | −0.066 | −0.071 | 0.004 | −0.007 | 0.009 | 0.089 | 0.028 |
| +yy | 0.063 | 0.152 | 0.077 | 0.006 | −0.001 | 0.009 | 0.086 | 0.023 |
| −yy | −0.067 | −0.159 | −0.080 | −0.006 | 0.001 | −0.011 | 0.089 | 0.023 |
| +zz | 0.067 | 0.076 | 0.182 | 0.006 | −0.010 | 0.002 | 0.106 | 0.035 |
| −zz | −0.072 | −0.081 | −0.191 | −0.007 | 0.011 | −0.002 | 0.109 | 0.040 |
| +yz | −0.004 | 0.005 | 0.005 | 0.046 | 0.004 | 0.000 | 0.028 | 0.019 |
| −yz | 0.004 | −0.007 | −0.007 | −0.046 | −0.004 | 0.000 | 0.028 | 0.018 |
| +xz | 0.006 | −0.001 | −0.011 | 0.004 | 0.046 | −0.004 | 0.029 | 0.016 |
| −xz | −0.007 | 0.001 | 0.009 | −0.004 | −0.046 | 0.004 | 0.029 | 0.014 |
| +xy | −0.010 | 0.009 | 0.002 | 0.000 | −0.004 | 0.036 | 0.023 | 0.017 |
| −xy | 0.009 | −0.011 | −0.002 | 0.000 | 0.004 | −0.036 | 0.023 | 0.017 |

Each column of the stiffness is the difference between two such stresses over 0.012. So C₁₁ = (0.145 − (−0.156))/0.012 = 25.1 GPa. Making the matrix symmetric and giving it the relaxed structure's symmetry changes no entry by more than 0.1 GPa.

| C (GPa) | xx | yy | zz | yz | xz | xy |
| --- | --- | --- | --- | --- | --- | --- |
| xx | 25.1 | 10.8 | 11.6 | −0.6 | 1.1 | −1.6 |
| yy | 10.8 | 25.9 | 13.1 | 1.0 | −0.2 | 1.7 |
| zz | 11.6 | 13.1 | 31.1 | 1.1 | −1.7 | 0.4 |
| yz | −0.6 | 1.0 | 1.1 | 7.7 | 0.7 | 0.0 |
| xz | 1.1 | −0.2 | −1.7 | 0.7 | 7.7 | −0.7 |
| xy | −1.6 | 1.7 | 0.4 | 0.0 | −0.7 | 6.0 |

Its least eigenvalue is 5.4 GPa, so it resists every strain. Its inverse is the compliance S, and one over the sum of S's upper left nine entries is the static bulk modulus under even pressure, 16.8 GPa.

#### Grüneisen parameters

The force constants were calculated again in each of the twelve strained cells. A mode with eigenvector e and angular frequency ω then has γᵢ = −⟨e|∂D/∂εᵢ|e⟩/(2ω²) = −∂ln ω/∂εᵢ, where D is the dynamical matrix, and its volume parameter is the mean of γ along x, y and z. The optical modes at Γ are these. Modes within 0.005 THz share their mean. No separate long-range electric term is added to the phonons, so the splitting of longitudinal from transverse optical modes is missing at Γ and rough near it.

| Mode | THz | Mostly | γ xx | γ yy | γ zz | γ volume |
| --- | --- | --- | --- | --- | --- | --- |
| 4 | 0.44 | Cl 35% | 1.45 | −0.27 | −0.74 | 0.15 |
| 5 | 0.49 | Cl 34% | 0.38 | 1.05 | 0.92 | 0.78 |
| 6 | 0.50 | Cl 35% | 0.38 | 1.05 | 0.92 | 0.78 |
| 7 | 0.57 | Cl 35% | 1.14 | 1.49 | 2.78 | 1.80 |
| 8 | 0.69 | Cl 42% | −0.28 | 0.82 | 0.17 | 0.24 |
| 9 | 0.84 | Cl 33% | −1.17 | 0.05 | 4.88 | 1.25 |
| 10 | 0.90 | Cl 42% | 0.12 | −1.33 | 1.01 | −0.07 |
| 11 | 0.93 | Cl 67% | −3.47 | −3.11 | 3.67 | −0.97 |
| 12 | 0.97 | Cl 41% | −0.63 | −0.33 | 2.85 | 0.63 |
| 13 | 1.02 | Tl 38% | 1.44 | 0.42 | 0.29 | 0.72 |
| 14 | 1.07 | Rb 49% | −1.90 | 0.03 | 1.83 | −0.01 |
| 15 | 1.13 | Tl 36% | 0.21 | 1.30 | 3.71 | 1.74 |
| 16 | 1.14 | Tl 30% | −0.54 | 0.40 | 1.28 | 0.38 |
| 17 | 1.19 | Tl 40% | 0.69 | 0.76 | 2.30 | 1.25 |
| 18 | 1.20 | Cs 29% | 0.58 | 1.03 | 2.35 | 1.32 |
| 19 | 1.24 | Cl 29% | 0.85 | 0.94 | 1.14 | 0.98 |
| 20 | 1.27 | Cs 34% | 0.55 | 0.91 | 1.44 | 0.97 |
| 21 | 1.32 | Cs 42% | 0.62 | 1.89 | 1.07 | 1.19 |
| 22 | 1.37 | Cl 36% | 0.94 | 1.12 | 1.31 | 1.12 |
| 23 | 1.40 | Cs 36% | 0.75 | 1.17 | 1.62 | 1.18 |
| 24 | 1.44 | Cs 37% | 1.09 | 1.34 | 1.52 | 1.31 |
| 25 | 1.44 | Cs 50% | 1.09 | 1.34 | 1.52 | 1.31 |
| 26 | 1.49 | Rb 47% | −0.02 | 2.45 | 2.44 | 1.62 |
| 27 | 1.51 | Cs 45% | 0.56 | 2.00 | 2.04 | 1.53 |
| 28 | 1.54 | Cl 60% | −1.47 | 0.04 | 1.14 | −0.10 |
| 29 | 1.57 | Cs 34% | 1.58 | 1.22 | 1.98 | 1.59 |
| 30 | 1.58 | Rb 46% | 2.66 | 0.67 | 1.85 | 1.73 |
| 31 | 1.59 | Rb 41% | 1.57 | 2.28 | 2.15 | 2.00 |
| 32 | 1.63 | Rb 41% | 1.54 | 1.47 | 0.95 | 1.32 |
| 33 | 1.66 | Cs 49% | 1.46 | 2.78 | 2.46 | 2.23 |
| 34 | 1.68 | Rb 28% | 1.68 | 2.01 | 2.37 | 2.02 |
| 35 | 1.70 | Cl 35% | 1.69 | 2.84 | 0.44 | 1.66 |
| 36 | 1.75 | Cl 42% | 1.54 | 2.30 | 0.75 | 1.53 |
| 37 | 1.79 | Cs 43% | 1.38 | 2.26 | 1.39 | 1.68 |
| 38 | 1.83 | Cl 59% | 4.18 | 1.19 | 0.60 | 1.99 |
| 39 | 1.86 | Cl 48% | 2.51 | 1.87 | 2.63 | 2.34 |
| 40 | 1.91 | Cl 36% | 1.23 | 0.97 | 3.39 | 1.87 |
| 41 | 1.93 | Cl 54% | 1.82 | 1.09 | 1.63 | 1.52 |
| 42 | 1.94 | Cl 48% | 1.82 | 1.09 | 1.63 | 1.52 |
| 43 | 1.98 | Rb 43% | 1.52 | 1.43 | 2.07 | 1.68 |
| 44 | 2.03 | Cl 41% | 1.55 | 2.69 | 1.87 | 2.04 |
| 45 | 2.10 | Cl 44% | 1.86 | 1.67 | 2.46 | 2.00 |
| 46 | 2.12 | Cl 47% | 1.13 | 1.65 | 1.33 | 1.37 |
| 47 | 2.15 | Cl 53% | 1.17 | 1.44 | 1.74 | 1.45 |
| 48 | 2.17 | Cl 42% | 1.89 | 1.40 | 1.49 | 1.59 |
| 49 | 2.23 | Cl 44% | 1.17 | 1.50 | 2.08 | 1.58 |
| 50 | 2.24 | Cl 39% | 1.02 | 1.49 | 1.34 | 1.28 |
| 51 | 2.30 | Cl 54% | 1.32 | 1.46 | 1.53 | 1.44 |
| 52 | 2.43 | Cl 69% | 1.35 | 1.25 | 2.35 | 1.65 |
| 53 | 2.50 | Cl 79% | 1.24 | 1.75 | 1.36 | 1.45 |
| 54 | 2.56 | Cl 54% | 1.72 | 1.83 | 1.53 | 1.69 |
| 55 | 2.69 | Cl 70% | 0.73 | 1.52 | 0.74 | 1.00 |
| 56 | 2.71 | Cl 86% | 1.00 | 2.05 | 0.93 | 1.32 |
| 57 | 2.88 | Cl 56% | 1.72 | 1.33 | 1.86 | 1.64 |
| 58 | 2.92 | Cl 74% | 1.64 | 1.50 | 1.28 | 1.48 |
| 59 | 2.96 | Cl 76% | 1.18 | 1.99 | 0.76 | 1.31 |
| 60 | 2.98 | Cl 51% | 1.13 | 1.39 | 1.40 | 1.30 |
| 61 | 3.06 | Cl 75% | 1.59 | 0.84 | 0.85 | 1.09 |
| 62 | 3.12 | Cl 69% | 1.76 | 0.95 | 1.23 | 1.31 |
| 63 | 3.17 | Cl 74% | 1.09 | 1.64 | 1.52 | 1.42 |
| 64 | 3.21 | Cl 79% | 1.14 | 1.17 | 2.08 | 1.46 |
| 65 | 3.23 | Cl 81% | 1.21 | 1.41 | 1.12 | 1.25 |
| 66 | 3.24 | Cl 84% | 1.39 | 1.77 | 0.95 | 1.37 |
| 67 | 3.27 | Cl 74% | 0.46 | 1.34 | 0.70 | 0.83 |
| 68 | 3.32 | Cl 91% | 2.24 | 1.02 | 1.03 | 1.43 |
| 69 | 3.38 | Cl 72% | 1.07 | 1.15 | 1.15 | 1.12 |
| 70 | 3.48 | Cl 84% | 0.86 | 0.88 | 1.08 | 0.94 |
| 71 | 3.53 | Cl 82% | 0.74 | 1.23 | 1.31 | 1.09 |
| 72 | 3.63 | Cl 87% | 1.94 | 1.46 | 1.07 | 1.49 |
| 73 | 3.65 | Cl 85% | 1.17 | 1.12 | 1.00 | 1.10 |
| 74 | 3.66 | Cl 82% | 1.54 | 0.81 | 0.93 | 1.09 |
| 75 | 3.76 | Cl 88% | 0.72 | 1.08 | 0.56 | 0.79 |
| 76 | 3.84 | Cl 82% | 0.92 | 0.57 | 0.75 | 0.75 |
| 77 | 3.85 | Cl 82% | 0.90 | 0.46 | 0.65 | 0.67 |
| 78 | 3.93 | Cl 80% | 1.37 | 1.29 | 2.35 | 1.67 |
| 79 | 3.97 | Cl 86% | 1.61 | 0.69 | 1.25 | 1.18 |
| 80 | 4.10 | Cl 83% | 1.60 | 1.45 | 1.06 | 1.37 |
| 81 | 4.23 | Cl 85% | 0.81 | 1.18 | 0.99 | 0.99 |
| 82 | 4.27 | Cl 86% | 0.45 | 0.84 | 0.74 | 0.68 |
| 83 | 4.30 | Cl 82% | 0.78 | 0.77 | 0.81 | 0.79 |
| 84 | 4.34 | Cl 88% | 1.13 | 0.84 | 1.25 | 1.07 |
| 85 | 4.39 | Cl 83% | 1.31 | 0.97 | 1.51 | 1.26 |
| 86 | 4.51 | Cl 86% | 1.49 | 1.13 | 1.40 | 1.34 |
| 87 | 4.69 | Cl 84% | 1.02 | 1.11 | 0.63 | 0.92 |
| 88 | 4.81 | Cl 84% | 0.45 | 0.83 | 0.57 | 0.62 |
| 89 | 4.84 | Cl 79% | 0.80 | 0.41 | 0.47 | 0.56 |
| 90 | 4.87 | Cl 66% | 0.57 | 0.69 | 0.31 | 0.53 |
| 91 | 4.98 | Cl 89% | 0.60 | 0.63 | 0.82 | 0.68 |
| 92 | 5.01 | Cl 88% | 1.25 | 0.93 | 1.34 | 1.17 |
| 93 | 5.01 | Cl 88% | 0.86 | 0.54 | 0.81 | 0.74 |
| 94 | 5.11 | Cl 95% | 1.04 | 0.54 | 1.18 | 0.92 |
| 95 | 5.35 | Cl 96% | 0.84 | 0.70 | 0.32 | 0.62 |
| 96 | 5.40 | Cl 96% | 0.71 | 0.81 | 0.47 | 0.66 |
| 97 | 6.27 | Cl 73% | 0.63 | 0.65 | 0.28 | 0.52 |
| 98 | 6.66 | Cl 80% | 0.28 | 0.46 | 0.77 | 0.50 |
| 99 | 6.76 | Cl 87% | 0.12 | 0.39 | 1.12 | 0.54 |
| 100 | 6.91 | Cl 70% | 0.61 | 0.73 | 0.83 | 0.72 |
| 101 | 6.99 | Cl 69% | 0.64 | 0.59 | 1.03 | 0.76 |
| 102 | 7.07 | Cl 71% | −0.04 | 0.54 | 0.52 | 0.34 |
| 103 | 7.35 | Cl 68% | 0.65 | 1.16 | 1.07 | 0.96 |
| 104 | 7.45 | Cl 66% | 1.30 | 0.80 | 1.13 | 1.08 |
| 105 | 7.55 | Cl 90% | 0.29 | 1.07 | 0.41 | 0.59 |
| 106 | 7.62 | Cl 86% | 0.76 | 0.58 | 0.57 | 0.63 |
| 107 | 7.65 | Cl 83% | 0.25 | 1.01 | 0.34 | 0.54 |
| 108 | 7.68 | Cl 86% | 0.82 | 0.50 | 1.04 | 0.78 |
| 109 | 8.05 | Cl 85% | 0.96 | 0.41 | 0.58 | 0.65 |
| 110 | 8.26 | Cl 88% | 0.51 | 0.63 | 0.43 | 0.52 |
| 111 | 8.40 | Cl 78% | 0.51 | 0.51 | 0.36 | 0.46 |
| 112 | 8.49 | Cl 95% | 0.27 | 0.41 | 0.61 | 0.43 |
| 113 | 8.63 | Cl 90% | 0.40 | 0.53 | 0.50 | 0.48 |
| 114 | 8.86 | Cl 83% | 0.99 | 0.97 | 0.55 | 0.84 |
| 115 | 8.96 | Cl 79% | 0.60 | 0.53 | 0.73 | 0.62 |
| 116 | 9.06 | Cl 85% | 0.78 | 0.62 | 0.65 | 0.68 |
| 117 | 9.34 | Cl 61% | 0.19 | 0.53 | 0.95 | 0.56 |
| 118 | 9.47 | Cl 59% | 0.55 | 0.32 | 0.45 | 0.44 |
| 119 | 9.79 | Cl 57% | 0.21 | 0.76 | 0.56 | 0.51 |
| 120 | 10.23 | Cl 54% | 0.65 | 0.46 | 0.35 | 0.48 |

Over the whole mesh, with the branches numbered by frequency at each wave vector:

| Branch | Range (THz) | Mean γ | Its standard deviation | Heat capacity at 300 K (k) | Mostly |
| --- | --- | --- | --- | --- | --- |
| 1 | 0.21i to 0.47 | 1.96 | 11.45 | 0.778 | Cl 36% |
| 2 | 0.16 to 0.55 | 0.89 | 2.18 | 1.000 | Cl 36% |
| 3 | 0.28 to 0.63 | 0.91 | 1.92 | 0.999 | Cl 35% |
| 4 | 0.38 to 0.70 | 1.41 | 0.94 | 0.999 | Cl 34% |
| 5 | 0.42 to 0.77 | 1.25 | 0.96 | 0.999 | Cl 34% |
| 6 | 0.53 to 0.84 | 1.24 | 0.89 | 0.999 | Cl 33% |
| 7 | 0.62 to 0.89 | 1.20 | 0.55 | 0.999 | Cl 30% |
| 8 | 0.70 to 0.94 | 1.09 | 0.46 | 0.998 | Cl 29% |
| 9 | 0.79 to 0.98 | 1.21 | 0.39 | 0.998 | Tl 30% |
| 10 | 0.84 to 1.02 | 1.38 | 0.38 | 0.998 | Tl 32% |
| 11 | 0.88 to 1.06 | 1.39 | 0.55 | 0.998 | Tl 36% |
| 12 | 0.93 to 1.10 | 1.35 | 0.71 | 0.998 | Tl 32% |
| 13 | 0.99 to 1.13 | 1.50 | 0.45 | 0.998 | Tl 30% |
| 14 | 1.03 to 1.17 | 1.61 | 0.38 | 0.997 | Tl 28% |
| 15 | 1.09 to 1.23 | 1.51 | 0.37 | 0.997 | Cl 26% |
| 16 | 1.13 to 1.27 | 1.52 | 0.33 | 0.997 | Cs 30% |
| 17 | 1.18 to 1.29 | 1.46 | 0.34 | 0.997 | Cs 31% |
| 18 | 1.21 to 1.32 | 1.55 | 0.30 | 0.997 | Cs 33% |
| 19 | 1.26 to 1.34 | 1.62 | 0.26 | 0.996 | Cs 38% |
| 20 | 1.29 to 1.37 | 1.54 | 0.25 | 0.996 | Cs 33% |
| 21 | 1.32 to 1.40 | 1.53 | 0.37 | 0.996 | Cs 33% |
| 22 | 1.36 to 1.42 | 1.56 | 0.30 | 0.996 | Cs 37% |
| 23 | 1.38 to 1.45 | 1.50 | 0.31 | 0.996 | Cs 39% |
| 24 | 1.41 to 1.48 | 1.59 | 0.29 | 0.996 | Cs 41% |
| 25 | 1.44 to 1.50 | 1.57 | 0.28 | 0.995 | Cs 39% |
| 26 | 1.47 to 1.53 | 1.55 | 0.30 | 0.995 | Cs 39% |
| 27 | 1.50 to 1.56 | 1.51 | 0.34 | 0.995 | Cs 36% |
| 28 | 1.52 to 1.59 | 1.56 | 0.39 | 0.995 | Cs 37% |
| 29 | 1.55 to 1.62 | 1.66 | 0.35 | 0.995 | Cs 36% |
| 30 | 1.57 to 1.67 | 1.80 | 0.21 | 0.994 | Cs 34% |
| 31 | 1.59 to 1.70 | 1.80 | 0.23 | 0.994 | Cs 35% |
| 32 | 1.61 to 1.76 | 1.71 | 0.27 | 0.994 | Cs 32% |
| 33 | 1.63 to 1.80 | 1.80 | 0.30 | 0.994 | Cl 34% |
| 34 | 1.66 to 1.85 | 1.73 | 0.29 | 0.993 | Cl 34% |
| 35 | 1.70 to 1.89 | 1.76 | 0.27 | 0.993 | Cl 35% |
| 36 | 1.74 to 1.92 | 1.74 | 0.24 | 0.993 | Cl 39% |
| 37 | 1.78 to 1.96 | 1.80 | 0.24 | 0.993 | Cl 41% |
| 38 | 1.80 to 1.99 | 1.88 | 0.26 | 0.992 | Cl 38% |
| 39 | 1.85 to 2.02 | 1.89 | 0.24 | 0.992 | Cl 39% |
| 40 | 1.88 to 2.08 | 1.81 | 0.32 | 0.992 | Cl 39% |
| 41 | 1.93 to 2.10 | 1.66 | 0.26 | 0.991 | Cl 44% |
| 42 | 1.94 to 2.13 | 1.48 | 0.19 | 0.991 | Cl 46% |
| 43 | 1.99 to 2.15 | 1.54 | 0.20 | 0.991 | Cl 45% |
| 44 | 2.03 to 2.19 | 1.52 | 0.20 | 0.990 | Cl 46% |
| 45 | 2.10 to 2.22 | 1.54 | 0.16 | 0.990 | Cl 46% |
| 46 | 2.13 to 2.27 | 1.45 | 0.21 | 0.990 | Cl 51% |
| 47 | 2.15 to 2.31 | 1.52 | 0.15 | 0.989 | Cl 54% |
| 48 | 2.18 to 2.37 | 1.66 | 0.14 | 0.989 | Cl 56% |
| 49 | 2.22 to 2.42 | 1.72 | 0.19 | 0.988 | Cl 56% |
| 50 | 2.25 to 2.45 | 1.74 | 0.19 | 0.988 | Cl 58% |
| 51 | 2.32 to 2.55 | 1.59 | 0.22 | 0.987 | Cl 56% |
| 52 | 2.42 to 2.58 | 1.78 | 0.29 | 0.987 | Cl 63% |
| 53 | 2.51 to 2.63 | 1.45 | 0.19 | 0.986 | Cl 66% |
| 54 | 2.57 to 2.69 | 1.32 | 0.22 | 0.985 | Cl 67% |
| 55 | 2.64 to 2.74 | 1.25 | 0.17 | 0.985 | Cl 64% |
| 56 | 2.71 to 2.82 | 1.40 | 0.11 | 0.984 | Cl 71% |
| 57 | 2.77 to 2.90 | 1.33 | 0.13 | 0.983 | Cl 76% |
| 58 | 2.83 to 2.93 | 1.37 | 0.15 | 0.983 | Cl 70% |
| 59 | 2.88 to 2.99 | 1.06 | 0.38 | 0.982 | Cl 71% |
| 60 | 2.93 to 3.01 | 1.23 | 0.24 | 0.981 | Cl 81% |
| 61 | 2.99 to 3.09 | 1.05 | 0.16 | 0.981 | Cl 73% |
| 62 | 3.03 to 3.14 | 1.15 | 0.22 | 0.980 | Cl 77% |
| 63 | 3.07 to 3.20 | 1.23 | 0.14 | 0.979 | Cl 80% |
| 64 | 3.13 to 3.23 | 1.26 | 0.15 | 0.979 | Cl 79% |
| 65 | 3.18 to 3.27 | 1.32 | 0.16 | 0.978 | Cl 80% |
| 66 | 3.23 to 3.31 | 1.34 | 0.16 | 0.977 | Cl 78% |
| 67 | 3.28 to 3.35 | 1.35 | 0.15 | 0.977 | Cl 80% |
| 68 | 3.32 to 3.48 | 1.39 | 0.16 | 0.976 | Cl 86% |
| 69 | 3.38 to 3.50 | 1.38 | 0.18 | 0.975 | Cl 86% |
| 70 | 3.42 to 3.53 | 1.53 | 0.29 | 0.974 | Cl 77% |
| 71 | 3.52 to 3.62 | 1.19 | 0.16 | 0.973 | Cl 79% |
| 72 | 3.58 to 3.66 | 1.22 | 0.09 | 0.973 | Cl 80% |
| 73 | 3.64 to 3.71 | 1.05 | 0.13 | 0.972 | Cl 82% |
| 74 | 3.67 to 3.76 | 1.01 | 0.13 | 0.971 | Cl 81% |
| 75 | 3.76 to 3.82 | 0.95 | 0.14 | 0.970 | Cl 85% |
| 76 | 3.81 to 3.87 | 0.90 | 0.11 | 0.969 | Cl 83% |
| 77 | 3.85 to 3.93 | 0.86 | 0.13 | 0.968 | Cl 83% |
| 78 | 3.90 to 3.98 | 1.09 | 0.28 | 0.968 | Cl 82% |
| 79 | 3.95 to 4.04 | 1.13 | 0.15 | 0.967 | Cl 82% |
| 80 | 4.00 to 4.12 | 1.01 | 0.22 | 0.966 | Cl 82% |
| 81 | 4.02 to 4.22 | 1.01 | 0.24 | 0.965 | Cl 83% |
| 82 | 4.14 to 4.30 | 0.94 | 0.10 | 0.963 | Cl 83% |
| 83 | 4.29 to 4.38 | 0.97 | 0.34 | 0.961 | Cl 86% |
| 84 | 4.33 to 4.49 | 1.13 | 0.34 | 0.960 | Cl 86% |
| 85 | 4.40 to 4.56 | 1.12 | 0.29 | 0.958 | Cl 83% |
| 86 | 4.51 to 4.60 | 0.92 | 0.32 | 0.957 | Cl 77% |
| 87 | 4.59 to 4.70 | 0.80 | 0.17 | 0.955 | Cl 81% |
| 88 | 4.64 to 4.81 | 0.57 | 0.11 | 0.954 | Cl 70% |
| 89 | 4.81 to 4.88 | 0.58 | 0.02 | 0.951 | Cl 84% |
| 90 | 4.85 to 4.94 | 0.83 | 0.28 | 0.950 | Cl 87% |
| 91 | 4.93 to 5.01 | 1.12 | 0.31 | 0.949 | Cl 90% |
| 92 | 5.00 to 5.13 | 0.72 | 0.22 | 0.947 | Cl 90% |
| 93 | 5.02 to 5.23 | 0.70 | 0.13 | 0.945 | Cl 92% |
| 94 | 5.11 to 5.46 | 0.72 | 0.14 | 0.942 | Cl 94% |
| 95 | 5.35 to 5.70 | 0.73 | 0.11 | 0.938 | Cl 90% |
| 96 | 5.41 to 5.84 | 0.71 | 0.10 | 0.934 | Cl 87% |
| 97 | 5.79 to 6.26 | 0.70 | 0.07 | 0.929 | Cl 86% |
| 98 | 6.33 to 6.66 | 0.53 | 0.01 | 0.916 | Cl 76% |
| 99 | 6.62 to 6.83 | 0.58 | 0.03 | 0.910 | Cl 89% |
| 100 | 6.90 to 7.05 | 0.72 | 0.07 | 0.903 | Cl 70% |
| 101 | 7.00 to 7.07 | 0.35 | 0.12 | 0.901 | Cl 73% |
| 102 | 7.05 to 7.27 | 0.70 | 0.15 | 0.897 | Cl 78% |
| 103 | 7.25 to 7.44 | 0.73 | 0.18 | 0.892 | Cl 79% |
| 104 | 7.41 to 7.55 | 0.75 | 0.14 | 0.889 | Cl 75% |
| 105 | 7.53 to 7.66 | 0.64 | 0.09 | 0.886 | Cl 79% |
| 106 | 7.60 to 7.70 | 0.67 | 0.06 | 0.884 | Cl 83% |
| 107 | 7.64 to 8.02 | 0.70 | 0.05 | 0.877 | Cl 78% |
| 108 | 7.70 to 8.11 | 0.58 | 0.08 | 0.873 | Cl 83% |
| 109 | 8.06 to 8.22 | 0.60 | 0.03 | 0.869 | Cl 83% |
| 110 | 8.20 to 8.38 | 0.63 | 0.08 | 0.866 | Cl 83% |
| 111 | 8.27 to 8.42 | 0.64 | 0.08 | 0.863 | Cl 81% |
| 112 | 8.44 to 8.49 | 0.51 | 0.06 | 0.860 | Cl 93% |
| 113 | 8.49 to 8.63 | 0.53 | 0.10 | 0.857 | Cl 93% |
| 114 | 8.55 to 8.86 | 0.77 | 0.12 | 0.855 | Cl 87% |
| 115 | 8.67 to 8.95 | 0.70 | 0.03 | 0.850 | Cl 93% |
| 116 | 8.96 to 9.06 | 0.59 | 0.03 | 0.844 | Cl 75% |
| 117 | 9.28 to 9.40 | 0.44 | 0.04 | 0.833 | Cl 59% |
| 118 | 9.47 to 9.61 | 0.43 | 0.01 | 0.826 | Cl 59% |
| 119 | 9.79 to 10.14 | 0.49 | 0.04 | 0.812 | Cl 58% |
| 120 | 10.23 to 10.44 | 0.47 | 0.01 | 0.800 | Cl 54% |

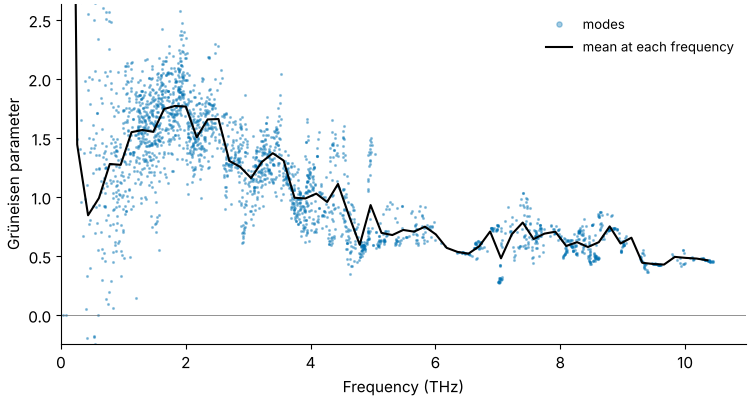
The volume Grüneisen parameters of 2,500 modes of S432 picked at random from the mesh, of which 35 lie outside the plot. A positive one softens as the crystal swells. Modes with a negative one hold 1.1% of the heat capacity at 300 K.

#### Expansion to first order

Warming at a fixed cell builds up a thermal pressure, positive in compression, whose slope with temperature is Σ c·γᵢ/V over the modes, where c is a mode's heat capacity. Letting the cell yield turns that into α = S·Σ c·γ/V. At 300 K, Cv = 2.8739 k per atom and V = 30.111 Å³ per atom, so Cv/V = 1.3177 MPa/K.

| Direction | γ, weighted by heat capacity | Thermal pressure's slope (MPa/K) | α (10⁻⁶/K) |
| --- | --- | --- | --- |
| xx | 1.357 | 1.788 | 52.20 |
| yy | 1.182 | 1.558 | 33.67 |
| zz | 1.079 | 1.422 | 10.51 |
| yz | 0.001 | 0.001 | 1.21 |
| xz | −0.142 | −0.187 | −29.94 |
| xy | −0.071 | −0.094 | −15.41 |

The first three add up to a volume coefficient of 96.4×10⁻⁶/K, and the shears are engineering strains. The tensor's principal values are 5.6, 31.6, 59.2×10⁻⁶/K. Zero-point motion alone swells the static cell by 0.68% in volume. The heat capacity at constant pressure adds T·V·α·C·α, which is 0.1098 k per atom at 300 K.

| T (K) | γ = αBV/Cv | α along a (10⁻⁶/K) | along b | along c | α volume | Volume over the static one (%) | Cp (J/(K mol of atoms)) |
| --- | --- | --- | --- | --- | --- | --- | --- |
| 30 | 1.540 | 30.63 | 11.52 | −2.15 | 39.22 | 0.731 | 7.760 |
| 40 | 1.501 | 35.11 | 15.59 | 0.33 | 51.21 | 0.776 | 10.411 |
| 50 | 1.463 | 38.53 | 18.66 | 2.25 | 60.20 | 0.832 | 12.580 |
| 75 | 1.383 | 43.99 | 23.60 | 5.45 | 74.41 | 1.003 | 16.496 |
| 100 | 1.330 | 46.98 | 26.40 | 7.34 | 82.29 | 1.199 | 19.036 |
| 125 | 1.296 | 48.77 | 28.11 | 8.53 | 87.04 | 1.411 | 20.738 |
| 150 | 1.273 | 49.90 | 29.22 | 9.31 | 90.09 | 1.633 | 21.915 |
| 200 | 1.247 | 51.18 | 30.48 | 10.22 | 93.56 | 2.093 | 23.379 |
| 250 | 1.234 | 51.84 | 31.14 | 10.70 | 95.35 | 2.566 | 24.237 |
| 300 | 1.226 | 52.21 | 31.52 | 10.98 | 96.38 | 3.045 | 24.807 |
| 350 | 1.222 | 52.45 | 31.75 | 11.15 | 97.03 | 3.529 | 25.226 |
| 400 | 1.218 | 52.61 | 31.91 | 11.27 | 97.45 | 4.015 | 25.559 |
| 450 | 1.216 | 52.71 | 32.02 | 11.35 | 97.75 | 4.503 | 25.841 |
| 500 | 1.215 | 52.79 | 32.10 | 11.41 | 97.97 | 4.993 | 26.089 |

Under 30 K the mesh is too coarse for the few modes that count. By 600 K the strain from warming has passed 1.7% in the mean or 3% in one direction, and a theory of first order gives no value.

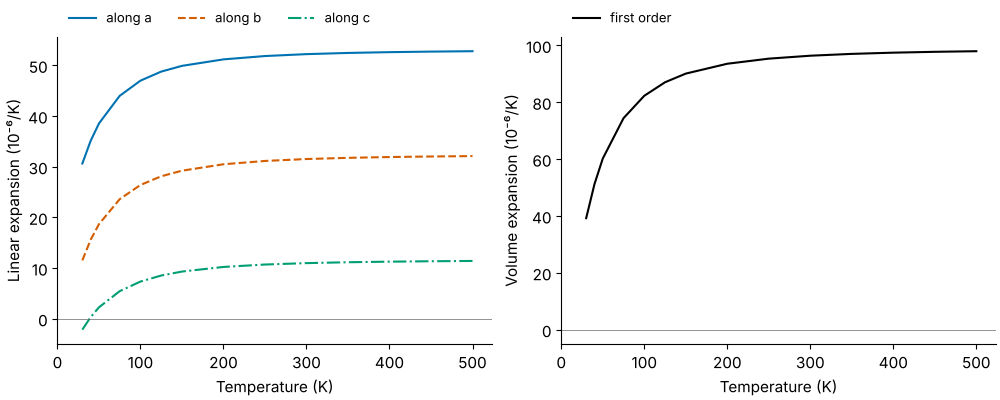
The coefficients of thermal expansion of S432, along the conventional cell's axes to first order (left) and of its volume (right). The first-order curves end before the strain from warming passes 1.7% in the mean or 3% in one direction.

#### The quasi-harmonic approximation over volume

At each of these volumes the cell's shape and the atoms were relaxed in the static potential, and the phonons were calculated again. Energies are in meV per atom, the static one being measured from the static minimum.

| Change (%) | Volume (Å³/atom) | Static energy | Static pressure (GPa) | Lowest mode (THz) | Mean (THz) | Phonons' free energy at 0 K | 300 K | 600 K | 900 K | In the fit |
| --- | --- | --- | --- | --- | --- | --- | --- | --- | --- | --- |
| −3.5 | 29.057 | 2.09 | 0.660 | 0.32i | 3.808 | 23.62 | −56.24 | −222.42 | −428.54 | no |
| −2.0 | 29.509 | 0.66 | 0.359 | 0.27i | 3.752 | 23.28 | −57.86 | −225.68 | −433.48 | no |
| −1.0 | 29.810 | 0.16 | 0.174 | 0.26i | 3.716 | 23.05 | −58.75 | −227.38 | −436.00 | no |
| 0.0 | 30.111 | 0.00 | 0.000 | 0.23i | 3.681 | 22.83 | −59.48 | −228.73 | −437.93 | no |
| 1.0 | 30.412 | 0.16 | −0.162 | 0.21i | 3.646 | 22.62 | −60.35 | −230.40 | −440.39 | no |
| 2.0 | 30.714 | 0.60 | −0.313 | 0.22i | 3.615 | 22.42 | −61.31 | −232.33 | −443.33 | no |
| 3.5 | 31.165 | 1.78 | −0.521 | 0.22i | 3.566 | 22.12 | −62.88 | −235.48 | −448.09 | no |
| 5.0 | 31.617 | 3.52 | −0.705 | 0.22i | 3.522 | 21.85 | −64.14 | −237.93 | −451.73 | no |
| 7.0 | 32.219 | 6.58 | −0.919 | 0.15i | 3.467 | 21.51 | −66.09 | −241.85 | −457.67 | no |
| 9.5 | 32.972 | 11.42 | −1.123 | 0.35i | 3.401 | 21.10 | −67.98 | −245.23 | −462.41 | no |

Modes that are imaginary or under 0.1 THz are left out of the sums, and take their entropy with them. So the fit uses the longest run of volumes round the static one in which a real lowest mode keeps a third of its frequency, the share that is left out changes by under 0.05%, the cell relaxed, and the results lie on smooth curves.

Fewer than five volumes remain, or the least free energy lies outside them even at 0 K, so this route gives no value.

#### Error bars

The first-order calculation was repeated with a supercell of 640 atoms, a mesh of 8×8×2 and strains of ±1.0%. Its lowest mode is 0.19i THz. At 300 K the two runs give the following.

| Run | α along a (10⁻⁶/K) | along b | along c | α volume | γ = αBV/Cv | Static B (GPa) | Cp (J/(K mol of atoms)) | Entropy (J/(K mol of atoms)) |
| --- | --- | --- | --- | --- | --- | --- | --- | --- |
| Main | 52.21 | 31.52 | 10.98 | 96.38 | 1.23 | 16.77 | 24.81 | 45.08 |
| Repeated | 48.16 | 41.62 | 14.18 | 96.30 | 1.23 | 16.78 | 24.76 | 45.07 |

| Value | Source | Arithmetic | Change |
| --- | --- | --- | --- |
| Volume expansion, first order (10⁻⁶/K) | supercell, mesh and strain | 96.30 − 96.38 | −0.08 |
| Grüneisen parameter, αBV/Cv | supercell, mesh and strain | 1.23 − 1.23 | 0.00 |
| Cp (J/(K mol of atoms)) | supercell, mesh and strain | 24.76 − 24.81 | −0.05 |
| Cp (J/(K mol of atoms)) | the expansion's bar | 2 × 0.08/96.38 × 0.91, which is Cp − Cv | 0.00 |
| Vibrational entropy (J/(K mol of atoms)) | supercell, mesh and strain | 45.07 − 45.08 | −0.01 |
| Static bulk modulus (GPa) | supercell, mesh and strain | 16.78 − 16.77 | 0.01 |

A value's bar is the root of the sum of the squares of its changes, and at least one in the last place that is printed.

### The polymorph's values

| At 300 K | Value | Error bar | The bar covers |
| --- | --- | --- | --- |
| Volume expansion, first order (10⁻⁶/K) | 96.4 | ±0.1 | supercell, mesh and strain |
| Grüneisen parameter, αBV/Cv | 1.23 | ±0.01 | supercell, mesh and strain |
| Cp (J/(K mol of atoms)) | 24.81 | ±0.05 | supercell, mesh and strain; the expansion's bar |
| Vibrational entropy (J/(K mol of atoms)) | 45.08 | ±0.01 | supercell, mesh and strain |
| Static bulk modulus (GPa) | 16.8 | ±0.1 | supercell, mesh and strain |
| Cp (J/(g K)) | 0.357 | ±0.001 | supercell, mesh and strain; the expansion's bar |
| Debye temperature of the hot limit, from the mean square frequency (K) | 278 | not calculated | nothing |

The linear expansion of S432 at 300 K, to first order and in 10⁻⁶/K, is:

| Run | Along a | Along b | Along c | Least principal value | Middle | Greatest |
| --- | --- | --- | --- | --- | --- | --- |
| Main | 52.2 | 31.5 | 11.0 | 5.6 | 31.6 | 59.2 |
| Repeated with other settings | 48.2 | 41.6 | 14.2 | 13.8 | 32.9 | 49.6 |

As a test, six supercells were drawn from the harmonic phonons' own distribution of displacements, with zero-point motion. This is the rms force that the harmonic constants miss in them, as a share of the whole, at the first of 100, 300 and 600 K where it passes 40%. The test's supercell is smaller than the phonons', and has harmonic constants of its own. A large share need not shift an element's mean frequency much.

| T (K) | All atoms of S432 | Cl | Co | Rb | Cs | Tl |
| --- | --- | --- | --- | --- | --- | --- |
| 100 | 25% | 24% | 24% | 41% | 30% | 25% |
| 300 | 53% | 53% | 40% | 76% | 63% | 40% |

No bar covers anharmonicity beyond the quasi-harmonic level or the functional's error. For S432 the route over volume gave too little to compare with, so the expansion's bar lacks the two theories' difference, which may be its largest part. With the force constants interpolated between the supercell's own wave vectors, S432 has imaginary modes down to 0.24i THz, which are left out of any sum that meets them. At q = (1/2, 0, 0) in the conventional cell's reciprocal axes, interpolation gives 0.24i THz, and a supercell that holds that wave vector gives 0.26i THz. So the potential has a weak instability there, and values that hang on the lowest modes are unsure. The potential has no spins, so magnetic order, its heat capacity and its coupling to the lattice are left out. In S432 53% of the rms force at 300 K isn't harmonic, so its values at that temperature and above are rough. For Rb in S432 41% of the rms force isn't harmonic at 100 K, so that element's motion is rough from there. No separate long-range electric term is added to the phonons, so the splitting of longitudinal from transverse optical modes is missing at Γ and rough near it. Values above room temperature assume that the phase survives.

## Powder patterns and thermal motion of polymorph S432

DFT here is VASP in r²SCAN+rVV10.

The phonons here are calculated in the learned interatomic potential that was used for the structure search.

A powder pattern is how a laboratory would recognise the phase. The lines' places follow from the cell by Bragg's law, λ = 2d sin θ, and their strengths from the structure factor F = Σ f·exp(−2π² g·U·g)·exp(2πi g·r), summed over the atoms. Here g is the reciprocal vector of length 1/d, r an atom's place, U its tensor of mean square displacements, and f its scattering strength. For X-rays f starts at the atomic number and falls with sin θ/λ, and for neutrons it's a fixed length, which doesn't grow with the atomic number. Both come from standard tables for neutral, natural atoms. The wavelength is set to λ = 1.5406 Å (copper Kα₁) throughout.

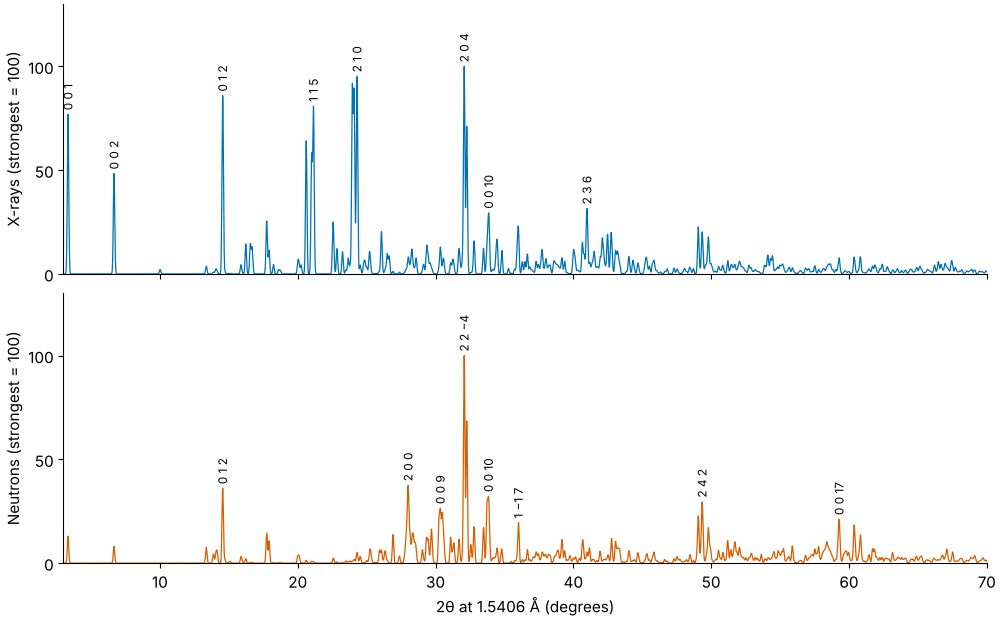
The calculated powder pattern of S432, for X-rays (top) and neutrons (bottom). Lines are given a full width of 0.12°, and some strong peaks are labelled, in the conventional cell of S432, by the reflection that adds the most at their top.

### Polymorph S432

DFT's static cell, in P1, has a = 7.202, b = 7.312 and c = 26.639 Å, with α = 83.0°, β = 89.8° and γ = 60.6°. The thermal strain comes from the learned potential's phonons in twelve strained cells. To first order it is the elastic compliance times Σ E·γ/V, where E is a mode's energy with its zero-point part, γ its Grüneisen tensor and V the volume. At 300 K that gives 1.62%, 1.00% and 0.37% along a, b and c. The cell then has a = 7.319, b = 7.385 and c = 26.738 Å, with α = 83.2°, β = 90.3° and γ = 60.6°, which is 3.1% larger in volume. The fractional coordinates are left as DFT's.

#### Thermal motion

An atom of mass m has U = Σ E·e·e*/(m·ω²), averaged over the mesh's wave vectors and summed over the branches, where E is a mode's energy with its zero-point part and e the atom's part of its eigenvector. These come from the learned potential's harmonic phonons, on a mesh of 12×12×2. A finite mesh misses a little of the longest waves' motion. At 300 K the distinct sites have the following, in Å², with B = 8π²U for the mean.

| Element and Wyckoff letter | x | y | z | Least U | Middle | Greatest | Mean U | B |
| --- | --- | --- | --- | --- | --- | --- | --- | --- |
| Cl a | 0.4432 | 0.6441 | 0.2925 | 0.0180 | 0.0252 | 0.0275 | 0.0236 | 1.86 |
| Cl a | 0.9118 | 0.1761 | 0.2938 | 0.0179 | 0.0265 | 0.0289 | 0.0244 | 1.93 |
| Cl a | 0.9191 | 0.6392 | 0.2938 | 0.0169 | 0.0268 | 0.0307 | 0.0248 | 1.96 |
| Cl a | 0.0371 | 0.3982 | 0.1826 | 0.0188 | 0.0259 | 0.0347 | 0.0265 | 2.09 |
| Cl a | 0.5785 | 0.8607 | 0.1822 | 0.0196 | 0.0263 | 0.0330 | 0.0263 | 2.08 |
| Cl a | 0.5650 | 0.4052 | 0.1821 | 0.0183 | 0.0261 | 0.0358 | 0.0267 | 2.11 |
| Cl a | 0.3800 | 0.7834 | 0.0728 | 0.0224 | 0.0360 | 0.1143 | 0.0575 | 4.54 |
| Cl a | 0.8459 | 0.3005 | 0.0732 | 0.0201 | 0.0494 | 0.1005 | 0.0567 | 4.47 |
| Cl a | 0.8716 | 0.7596 | 0.0719 | 0.0238 | 0.0487 | 0.1258 | 0.0661 | 5.22 |
| Cl a | 0.1257 | 0.2512 | 0.4135 | 0.0214 | 0.0384 | 0.0676 | 0.0424 | 3.35 |
| Cl a | 0.6122 | 0.7649 | 0.4101 | 0.0181 | 0.0358 | 0.0630 | 0.0389 | 3.08 |
| Cl a | 0.5994 | 0.2576 | 0.4086 | 0.0185 | 0.0369 | 0.0522 | 0.0358 | 2.83 |
| Cl a | 0.0644 | 0.7446 | 0.9093 | 0.0220 | 0.0483 | 0.0768 | 0.0490 | 3.87 |
| Cl a | 0.0385 | 0.2763 | 0.9048 | 0.0258 | 0.0480 | 0.1107 | 0.0615 | 4.86 |
| Cl a | 0.0278 | 0.6069 | 0.7833 | 0.0269 | 0.0324 | 0.1152 | 0.0582 | 4.59 |
| Cl a | 0.5442 | 0.3396 | 0.7067 | 0.0322 | 0.0361 | 0.1104 | 0.0596 | 4.70 |
| Cl a | 0.9765 | 0.9281 | 0.5217 | 0.0250 | 0.0626 | 0.2165 | 0.1014 | 8.00 |
| Cl a | 0.1042 | 0.2125 | 0.7029 | 0.0361 | 0.0566 | 0.1000 | 0.0643 | 5.07 |
| Cl a | 0.9947 | 0.7526 | 0.6550 | 0.0362 | 0.0438 | 0.1165 | 0.0655 | 5.17 |
| Cl a | 0.3179 | 0.3565 | 0.5721 | 0.0279 | 0.1222 | 0.2825 | 0.1442 | 11.39 |
| Cl a | 0.4575 | 0.7693 | 0.6003 | 0.0319 | 0.0880 | 0.1051 | 0.0750 | 5.92 |
| Cl a | 0.4843 | 0.0668 | 0.8284 | 0.0245 | 0.0552 | 0.0755 | 0.0517 | 4.08 |
| Cl a | 0.5193 | 0.5553 | 0.8333 | 0.0279 | 0.0405 | 0.0964 | 0.0549 | 4.34 |
| Cl a | 0.5251 | 0.2359 | 0.9607 | 0.0223 | 0.0580 | 0.0894 | 0.0566 | 4.47 |
| Co a | 0.7422 | 0.5204 | 0.2344 | 0.0191 | 0.0204 | 0.0219 | 0.0204 | 1.61 |
| Co a | 0.7104 | 0.5905 | 0.1186 | 0.0202 | 0.0234 | 0.0257 | 0.0231 | 1.82 |
| Co a | 0.1979 | 0.4551 | 0.7157 | 0.0294 | 0.0386 | 0.0433 | 0.0371 | 2.93 |
| Co a | 0.1980 | 0.6903 | 0.5860 | 0.0256 | 0.0387 | 0.1011 | 0.0551 | 4.35 |
| Rb a | 0.3661 | 0.2763 | 0.0817 | 0.0384 | 0.0584 | 0.0792 | 0.0587 | 4.63 |
| Rb a | 0.9319 | 0.0975 | 0.8099 | 0.0380 | 0.0634 | 0.0699 | 0.0571 | 4.51 |
| Rb a | 0.5617 | 0.7918 | 0.7233 | 0.0450 | 0.0570 | 0.1191 | 0.0737 | 5.82 |
| Rb a | 0.8278 | 0.2755 | 0.6026 | 0.0428 | 0.0574 | 0.2192 | 0.1064 | 8.40 |
| Cs a | 0.4231 | 0.1548 | 0.2888 | 0.0240 | 0.0267 | 0.0333 | 0.0280 | 2.21 |
| Cs a | 0.0584 | 0.8915 | 0.1767 | 0.0279 | 0.0314 | 0.0344 | 0.0312 | 2.47 |
| Cs a | 0.1135 | 0.7638 | 0.4019 | 0.0265 | 0.0286 | 0.0381 | 0.0311 | 2.45 |
| Cs a | 0.6079 | 0.7093 | 0.9512 | 0.0348 | 0.0499 | 0.0802 | 0.0550 | 4.34 |
| Tl a | 0.0002 | 0.0028 | 0.9969 | 0.0225 | 0.0352 | 0.0484 | 0.0354 | 2.80 |
| Tl a | 0.7737 | 0.4483 | 0.3619 | 0.0177 | 0.0187 | 0.0234 | 0.0199 | 1.57 |
| Tl a | 0.4945 | 0.0221 | 0.5008 | 0.0248 | 0.0388 | 0.1101 | 0.0579 | 4.57 |
| Tl a | 0.3027 | 0.3947 | 0.8741 | 0.0204 | 0.0240 | 0.0335 | 0.0260 | 2.05 |

| T (K) | Mean U of Cl | Mean U of Co | Mean U of Rb | Mean U of Cs | Mean U of Tl |
| --- | --- | --- | --- | --- | --- |
| 0 | 0.0051 | 0.0030 | 0.0045 | 0.0029 | 0.0020 |
| 100 | 0.0189 | 0.0119 | 0.0251 | 0.0124 | 0.0118 |
| 200 | 0.0362 | 0.0228 | 0.0495 | 0.0243 | 0.0233 |
| 300 | 0.0538 | 0.0340 | 0.0740 | 0.0363 | 0.0348 |
| 400 | 0.0715 | 0.0451 | 0.0986 | 0.0484 | 0.0464 |
| 600 | 0.1071 | 0.0676 | 0.1477 | 0.0725 | 0.0695 |
| 900 | 0.1605 | 0.1013 | 0.2215 | 0.1087 | 0.1043 |

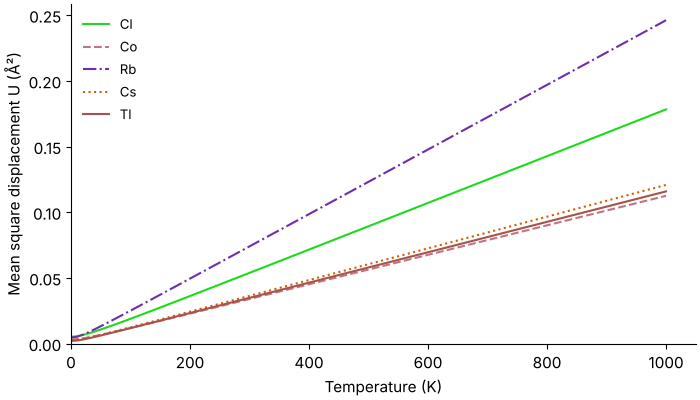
The harmonic mean square displacement along one direction in S432, averaged over directions and over each element's atoms. What remains at 0 K is zero-point motion.

#### The strongest X-ray line, worked through

For 2 1 0, d = 3.6592 Å, so 2θ = 24.30° and sin θ/λ = 0.1366 per Å. Each element's sum is over its atoms in the calculated cell of 40, and holds their phases and thermal factors.

| Element | f (electrons) | Sum, real part | Imaginary part |
| --- | --- | --- | --- |
| Cl | 14.04 | −5.100 | −1.571 |
| Co | 23.39 | 3.236 | −0.219 |
| Rb | 32.26 | 3.275 | −0.956 |
| Cs | 48.20 | 3.710 | −0.421 |
| Tl | 74.00 | 3.712 | 0.052 |

Adding f times each sum gives |F| = 568.1 electrons. The line's strength is |F|² times the number of equivalent reflections, 2, times the Lorentz and polarisation factor (1 + cos²2θ)/(sin²θ·cos θ) = 42.3. Neutrons have the same form without the factor 1 + cos²2θ.

#### Lines

From 2θ = 3.1° to 70°, 540 distinct reflections reach 1% of the strongest for X-rays or for neutrons. These are the 150 strongest. Reflections that overlap are listed apart.

| h k l | d (Å) | 2θ (°) | Equivalents | X-ray F (electrons) | X-ray strength (strongest = 100) | Neutron F (fm) | Neutron strength (strongest = 100) |
| --- | --- | --- | --- | --- | --- | --- | --- |
| 0 0 1 | 26.4811 | 3.33 | 2 | 69.7 | 84.2 | 9.8 | 18.9 |
| 0 0 2 | 13.2406 | 6.67 | 2 | 110.8 | 52.9 | 15.5 | 11.8 |
| 0 0 4 | 6.6203 | 13.36 | 2 | 62.0 | 4.1 | 29.8 | 10.9 |
| 0 1 0 | 6.3750 | 13.88 | 2 | 25.9 | 0.7 | 21.6 | 5.3 |
| 1 0 −1 | 6.2908 | 14.07 | 2 | 50.0 | 2.4 | 24.1 | 6.5 |
| 1 1 1 | 6.2510 | 14.16 | 2 | 36.0 | 1.2 | 25.8 | 7.3 |
| 1 0 1 | 6.0854 | 14.54 | 2 | 178.2 | 28.4 | 37.1 | 14.3 |
| 0 1 2 | 6.0817 | 14.55 | 2 | 222.6 | 44.2 | 52.0 | 28.1 |
| 1 1 −1 | 6.0711 | 14.58 | 2 | 166.1 | 24.5 | 33.8 | 11.8 |
| 0 1 −2 | 5.4568 | 16.23 | 2 | 148.9 | 15.8 | 19.4 | 3.2 |
| 1 0 −3 | 5.3496 | 16.56 | 2 | 150.2 | 15.5 | 8.5 | 0.6 |
| 1 1 3 | 5.3103 | 16.68 | 2 | 128.6 | 11.2 | 6.4 | 0.3 |
| 1 1 −3 | 4.9952 | 17.74 | 2 | 169.8 | 17.2 | 40.7 | 11.7 |
| 1 0 3 | 4.9908 | 17.76 | 2 | 136.3 | 11.0 | 37.1 | 9.7 |
| 0 1 4 | 4.9462 | 17.92 | 2 | 145.8 | 12.4 | 47.6 | 15.7 |
| 0 1 −3 | 4.8593 | 18.24 | 2 | 94.0 | 5.0 | 7.8 | 0.4 |
| 0 1 −4 | 4.3045 | 20.62 | 2 | 401.3 | 70.3 | 19.5 | 2.0 |
| 1 0 −5 | 4.2249 | 21.01 | 2 | 380.5 | 60.8 | 16.0 | 1.3 |
| 1 1 5 | 4.1982 | 21.15 | 2 | 457.4 | 86.7 | 15.1 | 1.1 |
| 1 1 −5 | 3.9395 | 22.55 | 2 | 223.0 | 18.0 | 15.3 | 1.0 |
| 1 0 5 | 3.9315 | 22.60 | 2 | 185.0 | 12.3 | 25.7 | 2.9 |
| 0 1 6 | 3.8889 | 22.85 | 2 | 194.4 | 13.3 | 14.6 | 0.9 |
| 0 1 −5 | 3.8225 | 23.25 | 2 | 185.5 | 11.7 | 10.1 | 0.4 |
| 1 0 −6 | 3.7571 | 23.66 | 2 | 158.9 | 8.3 | 16.2 | 1.1 |
| −1 1 1 | 3.7108 | 23.96 | 2 | 549.2 | 96.3 | 18.7 | 1.4 |
| 1 2 1 | 3.6913 | 24.09 | 2 | 537.1 | 91.1 | 24.1 | 2.3 |
| 1 2 0 | 3.6669 | 24.25 | 2 | 148.6 | 6.9 | 7.1 | 0.2 |
| 2 1 0 | 3.6592 | 24.30 | 2 | 568.1 | 100.0 | 42.6 | 6.9 |
| 1 −1 1 | 3.5891 | 24.79 | 2 | 128.0 | 4.9 | 6.1 | 0.1 |
| 1 2 −1 | 3.5759 | 24.88 | 2 | 142.2 | 6.0 | 9.6 | 0.3 |
| 2 1 −2 | 3.5313 | 25.20 | 2 | 169.9 | 8.3 | 28.8 | 3.0 |
| 2 1 2 | 3.5227 | 25.26 | 2 | 132.4 | 5.0 | 46.3 | 7.6 |
| 1 2 −2 | 3.4322 | 25.94 | 2 | 59.4 | 1.0 | 51.0 | 8.8 |
| 0 1 −6 | 3.4147 | 26.07 | 2 | 288.3 | 22.2 | 51.6 | 8.9 |
| 1 2 4 | 3.3794 | 26.35 | 2 | 77.2 | 1.6 | 38.6 | 4.9 |
| 1 0 −7 | 3.3612 | 26.50 | 2 | 199.6 | 10.3 | 23.1 | 1.7 |
| 1 1 7 | 3.3440 | 26.64 | 2 | 190.1 | 9.2 | 7.8 | 0.2 |
| 0 0 8 | 3.3101 | 26.91 | 2 | 74.1 | 1.4 | 80.0 | 20.1 |
| 0 2 2 | 3.2012 | 27.85 | 2 | 77.6 | 1.4 | 57.1 | 9.6 |
| 1 2 5 | 3.1945 | 27.91 | 2 | 62.2 | 0.9 | 43.0 | 5.4 |
| 0 2 0 | 3.1875 | 27.97 | 2 | 81.2 | 1.5 | 87.6 | 22.4 |
| 2 0 0 | 3.1807 | 28.03 | 2 | 183.2 | 7.7 | 116.9 | 39.7 |
| 2 2 1 | 3.1682 | 28.14 | 2 | 116.5 | 3.1 | 77.7 | 17.4 |
| 1 0 7 | 3.1519 | 28.29 | 2 | 221.3 | 11.0 | 62.6 | 11.2 |
| 2 0 −2 | 3.1454 | 28.35 | 2 | 47.1 | 0.5 | 56.6 | 9.1 |
| 0 2 3 | 3.1398 | 28.40 | 2 | 101.4 | 2.3 | 60.8 | 10.5 |
| 2 0 1 | 3.1311 | 28.48 | 2 | 83.7 | 1.6 | 47.9 | 6.5 |
| 2 2 2 | 3.1255 | 28.54 | 2 | 57.2 | 0.7 | 50.1 | 7.0 |
| 0 1 8 | 3.1193 | 28.59 | 2 | 180.7 | 7.2 | 44.4 | 5.5 |
| 0 1 −7 | 3.0724 | 29.04 | 2 | 72.2 | 1.1 | 57.5 | 9.0 |
| 0 2 4 | 3.0408 | 29.35 | 2 | 221.0 | 10.2 | 67.4 | 12.1 |
| 1 0 −8 | 3.0284 | 29.47 | 2 | 185.8 | 7.1 | 75.7 | 15.1 |
| 0 2 −2 | 3.0059 | 29.70 | 2 | 54.8 | 0.6 | 85.7 | 19.1 |
| 2 0 −4 | 2.9524 | 30.25 | 2 | 119.6 | 2.8 | 106.7 | 28.7 |
| 0 0 9 | 2.9423 | 30.35 | 2 | 266.9 | 13.8 | 115.6 | 33.4 |
| 2 2 4 | 2.9310 | 30.47 | 2 | 89.1 | 1.5 | 106.4 | 28.1 |
| 2 0 3 | 2.9250 | 30.54 | 2 | 125.6 | 3.0 | 59.7 | 8.8 |
| 2 2 −3 | 2.9211 | 30.58 | 2 | 165.4 | 5.2 | 66.1 | 10.8 |
| 0 2 −3 | 2.8739 | 31.10 | 2 | 176.1 | 5.7 | 86.8 | 18.0 |
| 1 2 −5 | 2.8624 | 31.22 | 2 | 96.2 | 1.7 | 45.9 | 5.0 |
| 1 1 −8 | 2.8588 | 31.26 | 2 | 164.2 | 4.9 | 25.0 | 1.5 |
| 1 0 8 | 2.8523 | 31.34 | 2 | 137.7 | 3.4 | 75.0 | 13.3 |
| 2 0 −5 | 2.8192 | 31.71 | 2 | 218.9 | 8.4 | 78.4 | 14.1 |
| 2 0 4 | 2.7886 | 32.07 | 2 | 587.6 | 59.3 | 172.0 | 66.7 |
| 2 2 −4 | 2.7873 | 32.09 | 2 | 538.2 | 49.7 | 187.9 | 79.5 |
| 0 2 6 | 2.7722 | 32.27 | 2 | 676.8 | 77.7 | 211.8 | 100.0 |
| 1 0 −9 | 2.7481 | 32.56 | 2 | 70.7 | 0.8 | 77.3 | 13.1 |
| 0 2 −4 | 2.7284 | 32.80 | 2 | 324.7 | 17.3 | 108.3 | 25.4 |
| 2 0 −6 | 2.6748 | 33.47 | 2 | 285.0 | 12.7 | 98.3 | 20.1 |
| 1 −1 6 | 2.6720 | 33.51 | 2 | 82.5 | 1.1 | 47.9 | 4.8 |
| 2 2 6 | 2.6552 | 33.73 | 2 | 299.2 | 13.8 | 133.2 | 36.4 |
| 0 0 10 | 2.6481 | 33.82 | 2 | 336.2 | 17.3 | 115.3 | 27.2 |
| 2 2 −5 | 2.6436 | 33.88 | 2 | 294.5 | 13.2 | 89.8 | 16.4 |
| 2 0 5 | 2.6429 | 33.89 | 2 | 222.5 | 7.5 | 70.8 | 10.2 |
| 1 1 −9 | 2.6049 | 34.40 | 2 | 255.7 | 9.6 | 42.8 | 3.6 |
| 1 0 9 | 2.5992 | 34.48 | 2 | 313.6 | 14.4 | 69.0 | 9.4 |
| 0 2 −5 | 2.5782 | 34.77 | 2 | 61.5 | 0.5 | 49.9 | 4.8 |
| 0 1 10 | 2.5748 | 34.82 | 2 | 288.1 | 11.9 | 57.0 | 6.3 |
| 2 2 −6 | 2.4976 | 35.93 | 2 | 232.9 | 7.3 | 26.5 | 1.3 |
| 2 0 6 | 2.4954 | 35.96 | 2 | 198.8 | 5.3 | 19.8 | 0.7 |
| 1 2 −7 | 2.4915 | 36.02 | 2 | 260.1 | 9.0 | 65.7 | 7.9 |
| 1 −1 7 | 2.4914 | 36.02 | 2 | 286.4 | 10.9 | 105.0 | 20.1 |
| 0 2 8 | 2.4731 | 36.30 | 2 | 221.1 | 6.4 | 37.7 | 2.5 |
| 2 1 −8 | 2.4606 | 36.49 | 2 | 223.1 | 6.5 | 35.5 | 2.2 |
| −1 1 9 | 2.4495 | 36.66 | 2 | 202.4 | 5.3 | 38.5 | 2.6 |
| 2 1 8 | 2.4490 | 36.67 | 2 | 202.5 | 5.3 | 63.0 | 7.0 |
| 2 0 −8 | 2.3821 | 37.73 | 2 | 207.4 | 5.2 | 44.3 | 3.3 |
| −1 2 5 | 2.3134 | 38.90 | 2 | 142.5 | 2.3 | 68.1 | 7.3 |
| 3 2 −3 | 2.2979 | 39.17 | 2 | 206.5 | 4.7 | 85.1 | 11.3 |
| 1 −2 3 | 2.2521 | 40.00 | 2 | 321.0 | 10.9 | 46.3 | 3.2 |
| 1 3 −3 | 2.2474 | 40.09 | 2 | 242.0 | 6.2 | 19.0 | 0.5 |
| 2 2 −8 | 2.2178 | 40.65 | 2 | 153.5 | 2.4 | 73.7 | 7.9 |
| −2 1 6 | 2.2177 | 40.65 | 2 | 355.9 | 12.9 | 48.9 | 3.5 |
| 2 0 8 | 2.2141 | 40.72 | 2 | 157.9 | 2.5 | 79.2 | 9.1 |
| 3 1 −5 | 2.2104 | 40.79 | 2 | 297.3 | 9.0 | 26.5 | 1.0 |
| 2 3 6 | 2.2017 | 40.96 | 2 | 415.0 | 17.3 | 42.7 | 2.6 |
| 3 2 5 | 2.1989 | 41.01 | 2 | 412.5 | 17.0 | 49.9 | 3.6 |
| 0 2 10 | 2.1911 | 41.17 | 2 | 168.3 | 2.8 | 82.6 | 9.8 |
| 0 1 12 | 2.1806 | 41.37 | 2 | 220.7 | 4.8 | 40.7 | 2.3 |
| 0 2 −8 | 2.1523 | 41.94 | 2 | 275.4 | 7.2 | 76.6 | 8.1 |
| 0 3 2 | 2.1450 | 42.09 | 2 | 410.8 | 15.9 | 25.6 | 0.9 |
| 3 0 −1 | 2.1261 | 42.48 | 2 | 428.6 | 17.0 | 23.6 | 0.8 |
| 3 3 1 | 2.1151 | 42.72 | 2 | 387.7 | 13.7 | 28.2 | 1.1 |
| 2 0 −10 | 2.1124 | 42.77 | 2 | 322.6 | 9.5 | 107.7 | 15.5 |
| 2 2 10 | 2.0991 | 43.06 | 2 | 350.2 | 11.0 | 103.2 | 14.1 |
| 1 −2 5 | 2.0931 | 43.19 | 2 | 231.7 | 4.8 | 53.5 | 3.8 |
| 2 0 9 | 2.0853 | 43.36 | 2 | 223.3 | 4.4 | 67.8 | 6.0 |
| 3 1 −7 | 2.0542 | 44.05 | 2 | 250.2 | 5.3 | 59.5 | 4.5 |
| 0 2 −9 | 2.0270 | 44.67 | 2 | 216.8 | 3.9 | 61.8 | 4.7 |
| 1 0 −13 | 1.9825 | 45.73 | 2 | 250.7 | 4.9 | 50.4 | 3.0 |
| 1 2 13 | 1.8762 | 48.48 | 2 | 138.7 | 1.3 | 67.3 | 4.9 |
| −2 2 2 | 1.8554 | 49.06 | 2 | 532.5 | 19.0 | 163.7 | 28.3 |
| −2 2 1 | 1.8531 | 49.12 | 2 | 209.6 | 2.9 | 76.0 | 6.1 |
| 2 4 2 | 1.8456 | 49.34 | 2 | 498.9 | 16.4 | 175.2 | 32.1 |
| 2 4 1 | 1.8440 | 49.38 | 2 | 317.3 | 6.6 | 113.4 | 13.4 |
| 4 2 0 | 1.8296 | 49.80 | 2 | 485.8 | 15.2 | 149.6 | 23.0 |
| 4 2 −1 | 1.8258 | 49.91 | 2 | 189.7 | 2.3 | 72.0 | 5.3 |
| 4 2 1 | 1.8246 | 49.94 | 2 | 145.9 | 1.4 | 73.4 | 5.5 |
| 0 2 −11 | 1.8049 | 50.53 | 2 | 235.5 | 3.5 | 92.5 | 8.6 |
| 3 0 −9 | 1.7832 | 51.19 | 2 | 260.8 | 4.1 | 110.7 | 12.0 |
| 2 0 −13 | 1.7753 | 51.43 | 2 | 193.6 | 2.2 | 77.9 | 5.9 |
| 2 2 13 | 1.7657 | 51.73 | 2 | 172.6 | 1.8 | 81.0 | 6.3 |
| 0 2 −12 | 1.7073 | 53.64 | 2 | 77.6 | 0.3 | 81.5 | 6.0 |
| −1 3 7 | 1.6934 | 54.12 | 2 | 311.7 | 5.2 | 22.9 | 0.5 |
| 1 4 7 | 1.6879 | 54.31 | 2 | 311.6 | 5.2 | 15.6 | 0.2 |
| 4 1 4 | 1.6841 | 54.44 | 2 | 312.2 | 5.1 | 44.0 | 1.7 |
| 2 0 −14 | 1.6806 | 54.56 | 2 | 108.6 | 0.6 | 91.0 | 7.3 |
| 2 2 14 | 1.6720 | 54.86 | 2 | 113.2 | 0.7 | 84.9 | 6.3 |
| 2 2 −13 | 1.6649 | 55.12 | 2 | 127.0 | 0.8 | 82.8 | 6.0 |
| 2 0 13 | 1.6612 | 55.25 | 2 | 154.8 | 1.2 | 101.3 | 8.9 |
| 0 2 15 | 1.6436 | 55.90 | 2 | 195.2 | 1.9 | 93.4 | 7.4 |
| 2 0 −15 | 1.5938 | 57.80 | 2 | 145.7 | 1.0 | 80.2 | 5.2 |
| 2 −2 7 | 1.5817 | 58.29 | 2 | 91.4 | 0.4 | 85.6 | 5.8 |
| 2 2 −14 | 1.5796 | 58.37 | 2 | 239.1 | 2.6 | 80.2 | 5.1 |
| 2 4 −7 | 1.5791 | 58.39 | 2 | 107.2 | 0.5 | 90.8 | 6.6 |
| 2 0 14 | 1.5760 | 58.52 | 2 | 218.6 | 2.1 | 85.6 | 5.8 |
| 0 2 16 | 1.5596 | 59.19 | 2 | 250.7 | 2.7 | 92.2 | 6.6 |
| 0 0 17 | 1.5577 | 59.27 | 2 | 248.0 | 2.7 | 117.2 | 10.7 |
| −2 2 11 | 1.5575 | 59.28 | 2 | 180.3 | 1.4 | 84.7 | 5.6 |
| 4 2 −9 | 1.5570 | 59.30 | 2 | 163.2 | 1.2 | 100.6 | 7.9 |
| 0 4 −2 | 1.5570 | 59.30 | 2 | 259.2 | 2.9 | 88.8 | 6.1 |
| 4 4 −3 | 1.5411 | 59.98 | 2 | 150.1 | 1.0 | 87.8 | 5.9 |
| 4 0 −6 | 1.5323 | 60.36 | 2 | 325.4 | 4.4 | 129.5 | 12.7 |
| 2 −2 8 | 1.5319 | 60.38 | 2 | 193.8 | 1.6 | 80.1 | 4.9 |
| 0 4 −3 | 1.5318 | 60.38 | 2 | 250.3 | 2.6 | 95.3 | 6.9 |
| 4 4 6 | 1.5217 | 60.82 | 2 | 365.7 | 5.5 | 115.2 | 9.9 |
| 4 0 4 | 1.5213 | 60.84 | 2 | 197.6 | 1.6 | 92.4 | 6.4 |
| 4 2 10 | 1.5019 | 61.71 | 2 | 231.0 | 2.1 | 104.6 | 8.0 |
| 2 4 12 | 1.4989 | 61.85 | 2 | 200.0 | 1.6 | 93.1 | 6.3 |
| 0 4 12 | 1.3861 | 67.52 | 2 | 266.2 | 2.3 | 98.7 | 6.3 |

### Limits

As a test, six supercells were drawn from the harmonic phonons' own distribution of displacements, with zero-point motion. This is the rms force that the harmonic constants miss in them, as a share of the whole, at the first of 100, 300 and 600 K where it passes 40%. The test's supercell is smaller than the phonons', and has harmonic constants of its own. A large share need not shift an element's mean frequency much.

| T (K) | All atoms of S432 | Cl | Co | Rb | Cs | Tl |
| --- | --- | --- | --- | --- | --- | --- |
| 100 | 25% | 24% | 24% | 41% | 30% | 25% |
| 300 | 53% | 53% | 40% | 76% | 63% | 40% |

Texture, absorption, anomalous scattering and diffuse scattering are left out. The neutron pattern is the nuclei's alone, with no magnetic lines. With the force constants interpolated between the supercell's own wave vectors, S432 has imaginary modes down to 0.24i THz, which are left out of any sum that meets them. At q = (1/2, 0, 0) in the conventional cell's reciprocal axes, interpolation gives 0.24i THz, and a supercell that holds that wave vector gives 0.26i THz. So the potential has a weak instability there, and values that hang on the lowest modes are unsure. In S432 53% of the rms force at 300 K isn't harmonic, so its values at that temperature and above are rough. For Rb in S432 41% of the rms force isn't harmonic at 100 K, so that element's motion is rough from there. No separate long-range electric term is added to the phonons, so the splitting of longitudinal from transverse optical modes is missing at Γ and rough near it. Fluorescence from Co would raise the background at this wavelength (copper Kα₁).

DFT did not finish relaxing S432, so its peaks' angles, and their shifts in the learned potential's cell, are for a cell that isn't at DFT's minimum.

## Local structure and the atoms' vibrations of polymorph S432

The phonons here are calculated in the learned interatomic potential that was used for the structure search.

Total scattering and X-ray absorption fine structure see distances between atoms, blurred by vibration. Neighbours tend to move together, so the blur is less than their separate motions would give. For two atoms joined by the unit vector d, the mean square relative displacement is σ² = d·U₁·d + d·U₂·d − 2⟨(d·u₁)(d·u₂)⟩, where U is an atom's own mean square displacement and the last term is summed over all the phonons with their phases.

### Polymorph S432

The phonons are the learned potential's, from a supercell of 1400 atoms and a mesh of 12×12×2 wave vectors. Distances are those of its static structure, with no thermal expansion.

#### Near contacts

Each row is a set of contacts that symmetry makes equal, in the first shell of its two elements. Two elements are listed if their shortest distance is within 1.25 times the larger of their nearest-neighbour distances. A shell ends at the widest gap in their distances that begins within 1.35 times the shortest. σ² is in Å². The last column is the share of the two atoms' separate motion at 300 K that their moving together removes.

| Pair | Length (Å) | In the primitive cell | σ² at 20 K | σ² at 100 K | σ² at 200 K | σ² at 300 K | σ² at 450 K | σ² at 600 K | Correlation |
| --- | --- | --- | --- | --- | --- | --- | --- | --- | --- |
| Co–Cl | 2.242 | 1 | 0.0023 | 0.0024 | 0.0029 | 0.0037 | 0.0050 | 0.0064 | 94% |
| Co–Cl | 2.246 | 1 | 0.0024 | 0.0025 | 0.0030 | 0.0038 | 0.0053 | 0.0068 | 95% |
| Co–Cl | 2.261 | 1 | 0.0024 | 0.0025 | 0.0031 | 0.0040 | 0.0055 | 0.0070 | 95% |
| Co–Cl | 2.267 | 1 | 0.0025 | 0.0026 | 0.0033 | 0.0042 | 0.0058 | 0.0075 | 94% |
| Co–Cl | 2.269 | 1 | 0.0025 | 0.0026 | 0.0033 | 0.0043 | 0.0059 | 0.0077 | 93% |
| Co–Cl | 2.271 | 1 | 0.0025 | 0.0026 | 0.0033 | 0.0042 | 0.0058 | 0.0075 | 98% |
| Co–Cl | 2.314 | 1 | 0.0028 | 0.0029 | 0.0038 | 0.0050 | 0.0070 | 0.0091 | 94% |
| Co–Cl | 2.357 | 1 | 0.0031 | 0.0034 | 0.0047 | 0.0063 | 0.0089 | 0.0117 | 87% |
| Co–Cl | 2.358 | 1 | 0.0031 | 0.0034 | 0.0046 | 0.0063 | 0.0089 | 0.0116 | 86% |
| Co–Cl | 2.364 | 1 | 0.0031 | 0.0035 | 0.0048 | 0.0064 | 0.0092 | 0.0120 | 85% |
| Co–Cl | 2.372 | 1 | 0.0032 | 0.0037 | 0.0052 | 0.0070 | 0.0101 | 0.0132 | 91% |
| Co–Cl | 2.396 | 1 | 0.0033 | 0.0038 | 0.0053 | 0.0073 | 0.0104 | 0.0137 | 82% |
| Co–Cl | 2.396 | 1 | 0.0033 | 0.0038 | 0.0053 | 0.0073 | 0.0104 | 0.0137 | 81% |
| Co–Cl | 2.403 | 1 | 0.0034 | 0.0039 | 0.0055 | 0.0075 | 0.0108 | 0.0142 | 82% |
| Co–Cl | 2.495 | 1 | 0.0043 | 0.0055 | 0.0088 | 0.0124 | 0.0181 | 0.0239 | 69% |
| Co–Cl | 2.504 | 1 | 0.0043 | 0.0057 | 0.0089 | 0.0127 | 0.0186 | 0.0245 | 69% |
| Co–Cl | 2.519 | 1 | 0.0045 | 0.0060 | 0.0097 | 0.0138 | 0.0203 | 0.0268 | 68% |
| Co–Cl | 2.557 | 1 | 0.0049 | 0.0070 | 0.0116 | 0.0166 | 0.0244 | 0.0323 | 65% |
| Co–Cl | 2.564 | 1 | 0.0050 | 0.0071 | 0.0118 | 0.0169 | 0.0248 | 0.0329 | 64% |
| Co–Cl | 2.570 | 1 | 0.0051 | 0.0072 | 0.0120 | 0.0173 | 0.0254 | 0.0336 | 62% |
| Rb–Cl | 3.171 | 1 | 0.0051 | 0.0079 | 0.0137 | 0.0199 | 0.0294 | 0.0389 | 83% |
| Rb–Cl | 3.177 | 1 | 0.0053 | 0.0082 | 0.0142 | 0.0207 | 0.0306 | 0.0406 | 89% |
| Rb–Cl | 3.220 | 1 | 0.0057 | 0.0095 | 0.0167 | 0.0244 | 0.0362 | 0.0480 | 75% |
| Rb–Cl | 3.225 | 1 | 0.0058 | 0.0097 | 0.0171 | 0.0250 | 0.0371 | 0.0492 | 76% |
| Rb–Cl | 3.236 | 1 | 0.0054 | 0.0087 | 0.0152 | 0.0222 | 0.0328 | 0.0436 | 76% |
| Rb–Cl | 3.237 | 1 | 0.0063 | 0.0110 | 0.0197 | 0.0288 | 0.0428 | 0.0569 | 81% |
| Rb–Cl | 3.268 | 1 | 0.0060 | 0.0101 | 0.0179 | 0.0262 | 0.0388 | 0.0515 | 75% |
| Rb–Cl | 3.312 | 1 | 0.0066 | 0.0117 | 0.0212 | 0.0312 | 0.0463 | 0.0615 | 74% |
| Rb–Cl | 3.317 | 1 | 0.0070 | 0.0155 | 0.0288 | 0.0426 | 0.0634 | 0.0844 | 58% |
| Rb–Cl | 3.325 | 1 | 0.0082 | 0.0209 | 0.0397 | 0.0589 | 0.0880 | 0.1171 | 54% |
| Rb–Cl | 3.332 | 1 | 0.0074 | 0.0152 | 0.0280 | 0.0414 | 0.0616 | 0.0819 | 69% |
| Rb–Cl | 3.334 | 1 | 0.0076 | 0.0155 | 0.0288 | 0.0425 | 0.0633 | 0.0842 | 68% |
| Rb–Cl | 3.401 | 1 | 0.0091 | 0.0202 | 0.0380 | 0.0564 | 0.0842 | 0.1120 | 76% |
| Rb–Cl | 3.412 | 1 | 0.0076 | 0.0160 | 0.0297 | 0.0440 | 0.0655 | 0.0871 | 51% |
| Rb–Cl | 3.422 | 1 | 0.0081 | 0.0186 | 0.0350 | 0.0518 | 0.0773 | 0.1029 | 63% |
| Rb–Cl | 3.431 | 1 | 0.0086 | 0.0203 | 0.0383 | 0.0567 | 0.0846 | 0.1127 | 52% |
| Rb–Cl | 3.432 | 1 | 0.0087 | 0.0231 | 0.0441 | 0.0655 | 0.0978 | 0.1302 | 61% |
| Rb–Cl | 3.433 | 1 | 0.0102 | 0.0254 | 0.0485 | 0.0720 | 0.1076 | 0.1433 | 64% |
| Rb–Cl | 3.447 | 1 | 0.0104 | 0.0258 | 0.0492 | 0.0732 | 0.1093 | 0.1456 | 53% |
| Rb–Cl | 3.459 | 1 | 0.0135 | 0.0388 | 0.0753 | 0.1123 | 0.1679 | 0.2237 | 70% |
| Rb–Cl | 3.468 | 1 | 0.0073 | 0.0170 | 0.0319 | 0.0473 | 0.0705 | 0.0937 | 30% |
| Rb–Cl | 3.477 | 1 | 0.0074 | 0.0180 | 0.0338 | 0.0500 | 0.0746 | 0.0992 | 26% |
| Rb–Cl | 3.477 | 1 | 0.0115 | 0.0306 | 0.0588 | 0.0875 | 0.1308 | 0.1742 | 52% |
| Rb–Cl | 3.481 | 1 | 0.0087 | 0.0213 | 0.0404 | 0.0599 | 0.0894 | 0.1190 | 33% |
| Rb–Cl | 3.492 | 1 | 0.0083 | 0.0217 | 0.0412 | 0.0612 | 0.0914 | 0.1217 | 26% |
| Rb–Cl | 3.529 | 1 | 0.0082 | 0.0209 | 0.0397 | 0.0589 | 0.0879 | 0.1170 | 48% |
| Rb–Cl | 3.571 | 1 | 0.0112 | 0.0353 | 0.0684 | 0.1019 | 0.1524 | 0.2030 | 15% |
| Rb–Cl | 3.753 | 1 | 0.0191 | 0.0671 | 0.1318 | 0.1970 | 0.2950 | 0.3932 | −25% |
| Rb–Cl | 3.823 | 1 | 0.0230 | 0.0858 | 0.1693 | 0.2532 | 0.3794 | 0.5056 | −36% |
| Rb–Cl | 3.906 | 1 | 0.0247 | 0.0950 | 0.1877 | 0.2809 | 0.4209 | 0.5610 | −39% |
| Rb–Cl | 3.920 | 1 | 0.0151 | 0.0491 | 0.0958 | 0.1431 | 0.2142 | 0.2854 | −3% |
| Rb–Cl | 3.927 | 1 | 0.0282 | 0.1125 | 0.2227 | 0.3333 | 0.4996 | 0.6659 | −40% |
| Rb–Cl | 3.972 | 1 | 0.0500 | 0.2201 | 0.4379 | 0.6562 | 0.9839 | 1.3117 | −43% |
| Rb–Cl | 4.107 | 1 | 0.0206 | 0.0757 | 0.1491 | 0.2230 | 0.3340 | 0.4452 | −26% |
| Rb–Cl | 4.125 | 1 | 0.0184 | 0.0661 | 0.1298 | 0.1941 | 0.2907 | 0.3874 | −24% |
| Rb–Cl | 4.236 | 1 | 0.0261 | 0.1064 | 0.2106 | 0.3152 | 0.4723 | 0.6295 | −50% |
| Rb–Cl | 4.273 | 1 | 0.0175 | 0.0623 | 0.1224 | 0.1829 | 0.2739 | 0.3650 | −3% |
| Cs–Cl | 3.485 | 1 | 0.0067 | 0.0144 | 0.0267 | 0.0394 | 0.0588 | 0.0782 | 68% |
| Cs–Cl | 3.509 | 1 | 0.0065 | 0.0127 | 0.0234 | 0.0346 | 0.0514 | 0.0684 | 51% |
| Cs–Cl | 3.516 | 1 | 0.0071 | 0.0144 | 0.0268 | 0.0395 | 0.0589 | 0.0784 | 52% |
| Cs–Cl | 3.523 | 1 | 0.0073 | 0.0153 | 0.0286 | 0.0423 | 0.0630 | 0.0838 | 50% |
| Cs–Cl | 3.528 | 1 | 0.0063 | 0.0126 | 0.0232 | 0.0342 | 0.0510 | 0.0678 | 52% |
| Cs–Cl | 3.538 | 1 | 0.0061 | 0.0120 | 0.0219 | 0.0322 | 0.0479 | 0.0637 | 47% |
| Cs–Cl | 3.561 | 1 | 0.0080 | 0.0188 | 0.0356 | 0.0528 | 0.0787 | 0.1048 | 53% |
| Cs–Cl | 3.567 | 1 | 0.0061 | 0.0129 | 0.0239 | 0.0352 | 0.0524 | 0.0697 | 35% |
| Cs–Cl | 3.569 | 1 | 0.0059 | 0.0124 | 0.0228 | 0.0336 | 0.0500 | 0.0665 | 38% |
| Cs–Cl | 3.578 | 1 | 0.0061 | 0.0114 | 0.0207 | 0.0305 | 0.0454 | 0.0603 | 40% |
| Cs–Cl | 3.580 | 1 | 0.0063 | 0.0141 | 0.0262 | 0.0387 | 0.0576 | 0.0767 | 37% |
| Cs–Cl | 3.583 | 1 | 0.0070 | 0.0150 | 0.0280 | 0.0414 | 0.0617 | 0.0820 | 43% |
| Cs–Cl | 3.585 | 1 | 0.0063 | 0.0137 | 0.0254 | 0.0374 | 0.0558 | 0.0742 | 32% |
| Cs–Cl | 3.587 | 1 | 0.0068 | 0.0143 | 0.0265 | 0.0392 | 0.0584 | 0.0777 | 41% |
| Cs–Cl | 3.590 | 1 | 0.0070 | 0.0140 | 0.0260 | 0.0384 | 0.0571 | 0.0760 | 39% |
| Cs–Cl | 3.598 | 1 | 0.0071 | 0.0143 | 0.0264 | 0.0391 | 0.0582 | 0.0774 | 38% |
| Cs–Cl | 3.600 | 1 | 0.0067 | 0.0138 | 0.0256 | 0.0379 | 0.0564 | 0.0750 | 41% |
| Cs–Cl | 3.606 | 1 | 0.0082 | 0.0181 | 0.0342 | 0.0507 | 0.0756 | 0.1007 | 59% |
| Cs–Cl | 3.612 | 1 | 0.0077 | 0.0179 | 0.0337 | 0.0499 | 0.0745 | 0.0992 | 45% |
| Cs–Cl | 3.613 | 1 | 0.0065 | 0.0144 | 0.0267 | 0.0395 | 0.0589 | 0.0783 | 30% |
| Cs–Cl | 3.614 | 1 | 0.0062 | 0.0118 | 0.0217 | 0.0319 | 0.0474 | 0.0631 | 38% |
| Cs–Cl | 3.617 | 1 | 0.0062 | 0.0137 | 0.0255 | 0.0376 | 0.0560 | 0.0745 | 30% |
| Cs–Cl | 3.621 | 1 | 0.0076 | 0.0158 | 0.0296 | 0.0438 | 0.0653 | 0.0869 | 37% |
| Cs–Cl | 3.624 | 1 | 0.0065 | 0.0126 | 0.0232 | 0.0342 | 0.0509 | 0.0677 | 36% |
| Cs–Cl | 3.629 | 1 | 0.0076 | 0.0159 | 0.0297 | 0.0440 | 0.0656 | 0.0873 | 34% |
| Cs–Cl | 3.634 | 1 | 0.0066 | 0.0132 | 0.0244 | 0.0359 | 0.0535 | 0.0712 | 36% |
| Cs–Cl | 3.658 | 1 | 0.0067 | 0.0140 | 0.0259 | 0.0383 | 0.0570 | 0.0758 | 38% |
| Cs–Cl | 3.661 | 1 | 0.0067 | 0.0133 | 0.0246 | 0.0363 | 0.0541 | 0.0719 | 31% |
| Cs–Cl | 3.664 | 1 | 0.0079 | 0.0171 | 0.0321 | 0.0475 | 0.0709 | 0.0944 | 29% |
| Cs–Cl | 3.693 | 1 | 0.0073 | 0.0165 | 0.0309 | 0.0457 | 0.0682 | 0.0908 | 29% |
| Cs–Cl | 3.694 | 1 | 0.0069 | 0.0143 | 0.0265 | 0.0392 | 0.0583 | 0.0776 | 31% |
| Cs–Cl | 3.706 | 1 | 0.0083 | 0.0188 | 0.0355 | 0.0526 | 0.0785 | 0.1045 | 25% |
| Cs–Cl | 3.723 | 1 | 0.0089 | 0.0209 | 0.0397 | 0.0590 | 0.0881 | 0.1172 | 26% |
| Cs–Cl | 3.726 | 1 | 0.0104 | 0.0282 | 0.0542 | 0.0807 | 0.1207 | 0.1608 | 35% |
| Cs–Cl | 3.743 | 1 | 0.0076 | 0.0176 | 0.0331 | 0.0490 | 0.0731 | 0.0973 | 26% |
| Cs–Cl | 3.771 | 1 | 0.0101 | 0.0257 | 0.0493 | 0.0733 | 0.1095 | 0.1458 | 22% |
| Cs–Cl | 3.781 | 1 | 0.0109 | 0.0307 | 0.0593 | 0.0883 | 0.1321 | 0.1759 | 33% |
| Cs–Cl | 3.823 | 1 | 0.0108 | 0.0292 | 0.0563 | 0.0839 | 0.1254 | 0.1670 | 13% |
| Cs–Cl | 3.828 | 1 | 0.0066 | 0.0156 | 0.0293 | 0.0434 | 0.0647 | 0.0861 | 22% |
| Cs–Cl | 3.842 | 1 | 0.0119 | 0.0364 | 0.0706 | 0.1053 | 0.1576 | 0.2100 | 12% |
| Cs–Cl | 3.860 | 1 | 0.0068 | 0.0167 | 0.0314 | 0.0466 | 0.0695 | 0.0924 | 18% |
| Cs–Cl | 3.881 | 1 | 0.0118 | 0.0358 | 0.0696 | 0.1038 | 0.1553 | 0.2069 | 2% |
| Cs–Cl | 3.885 | 1 | 0.0069 | 0.0172 | 0.0324 | 0.0480 | 0.0717 | 0.0954 | 16% |
| Cs–Cl | 3.958 | 1 | 0.0135 | 0.0432 | 0.0843 | 0.1259 | 0.1885 | 0.2511 | 5% |
| Cs–Cl | 4.268 | 1 | 0.0202 | 0.0780 | 0.1539 | 0.2303 | 0.3451 | 0.4599 | −29% |
| Tl–Cl | 2.482 | 1 | 0.0022 | 0.0024 | 0.0032 | 0.0043 | 0.0061 | 0.0080 | 88% |
| Tl–Cl | 2.484 | 1 | 0.0022 | 0.0024 | 0.0033 | 0.0044 | 0.0063 | 0.0082 | 90% |
| Tl–Cl | 2.499 | 1 | 0.0022 | 0.0025 | 0.0034 | 0.0046 | 0.0065 | 0.0085 | 88% |
| Tl–Cl | 2.503 | 1 | 0.0024 | 0.0027 | 0.0039 | 0.0053 | 0.0075 | 0.0099 | 91% |
| Tl–Cl | 2.503 | 1 | 0.0024 | 0.0027 | 0.0038 | 0.0052 | 0.0074 | 0.0097 | 91% |
| Tl–Cl | 2.524 | 1 | 0.0025 | 0.0029 | 0.0042 | 0.0057 | 0.0082 | 0.0108 | 88% |
| Tl–Cl | 2.537 | 1 | 0.0025 | 0.0030 | 0.0044 | 0.0061 | 0.0089 | 0.0116 | 88% |
| Tl–Cl | 2.555 | 1 | 0.0026 | 0.0030 | 0.0044 | 0.0060 | 0.0087 | 0.0114 | 87% |
| Tl–Cl | 2.643 | 1 | 0.0033 | 0.0045 | 0.0072 | 0.0103 | 0.0151 | 0.0199 | 75% |
| Tl–Cl | 2.651 | 1 | 0.0033 | 0.0045 | 0.0073 | 0.0105 | 0.0154 | 0.0203 | 74% |
| Tl–Cl | 2.658 | 1 | 0.0034 | 0.0049 | 0.0080 | 0.0114 | 0.0168 | 0.0222 | 74% |
| Tl–Cl | 2.922 | 1 | 0.0048 | 0.0090 | 0.0162 | 0.0238 | 0.0353 | 0.0469 | 55% |
| Tl–Cl | 2.941 | 1 | 0.0038 | 0.0069 | 0.0120 | 0.0175 | 0.0259 | 0.0344 | 73% |
| Tl–Cl | 2.943 | 1 | 0.0037 | 0.0062 | 0.0107 | 0.0155 | 0.0230 | 0.0304 | 67% |
| Tl–Cl | 3.007 | 1 | 0.0039 | 0.0069 | 0.0122 | 0.0177 | 0.0262 | 0.0348 | 67% |
| Tl–Cl | 3.025 | 1 | 0.0045 | 0.0086 | 0.0155 | 0.0227 | 0.0336 | 0.0447 | 66% |
| Tl–Cl | 3.089 | 1 | 0.0043 | 0.0075 | 0.0133 | 0.0194 | 0.0288 | 0.0382 | 63% |
| Tl–Cl | 3.103 | 1 | 0.0047 | 0.0089 | 0.0160 | 0.0234 | 0.0348 | 0.0462 | 70% |
| Tl–Cl | 3.104 | 1 | 0.0047 | 0.0084 | 0.0150 | 0.0219 | 0.0325 | 0.0432 | 73% |
| Tl–Cl | 3.125 | 1 | 0.0053 | 0.0099 | 0.0179 | 0.0263 | 0.0391 | 0.0519 | 60% |
| Tl–Cl | 3.135 | 1 | 0.0045 | 0.0090 | 0.0163 | 0.0240 | 0.0356 | 0.0473 | 53% |
| Tl–Cl | 3.167 | 1 | 0.0052 | 0.0123 | 0.0229 | 0.0338 | 0.0504 | 0.0670 | 47% |
| Tl–Cl | 3.224 | 1 | 0.0057 | 0.0151 | 0.0286 | 0.0424 | 0.0632 | 0.0841 | 53% |
| Tl–Cl | 3.252 | 1 | 0.0085 | 0.0225 | 0.0432 | 0.0642 | 0.0959 | 0.1277 | 75% |
| Rb–Co | 3.846 | 1 | 0.0060 | 0.0155 | 0.0294 | 0.0436 | 0.0652 | 0.0867 | 56% |
| Rb–Co | 4.009 | 1 | 0.0059 | 0.0140 | 0.0265 | 0.0393 | 0.0586 | 0.0780 | 72% |
| Rb–Co | 4.017 | 1 | 0.0074 | 0.0220 | 0.0424 | 0.0632 | 0.0945 | 0.1259 | 33% |
| Rb–Co | 4.205 | 1 | 0.0097 | 0.0326 | 0.0636 | 0.0949 | 0.1420 | 0.1892 | 42% |
| Rb–Co | 4.280 | 1 | 0.0076 | 0.0216 | 0.0415 | 0.0618 | 0.0924 | 0.1231 | 30% |
| Rb–Co | 4.289 | 1 | 0.0077 | 0.0219 | 0.0422 | 0.0628 | 0.0938 | 0.1249 | 23% |
| Rb–Co | 4.345 | 1 | 0.0090 | 0.0282 | 0.0547 | 0.0816 | 0.1221 | 0.1627 | 21% |
| Rb–Co | 4.370 | 1 | 0.0091 | 0.0294 | 0.0572 | 0.0853 | 0.1277 | 0.1701 | 29% |
| Rb–Co | 4.479 | 1 | 0.0089 | 0.0288 | 0.0561 | 0.0837 | 0.1252 | 0.1669 | 18% |
| Rb–Co | 4.725 | 1 | 0.0102 | 0.0353 | 0.0691 | 0.1032 | 0.1545 | 0.2059 | 33% |
| Rb–Co | 4.861 | 1 | 0.0083 | 0.0247 | 0.0477 | 0.0711 | 0.1064 | 0.1417 | 36% |
| Rb–Co | 4.944 | 1 | 0.0288 | 0.1272 | 0.2529 | 0.3789 | 0.5680 | 0.7572 | −29% |
| Rb–Co | 5.038 | 1 | 0.0086 | 0.0263 | 0.0510 | 0.0761 | 0.1138 | 0.1516 | 24% |
| Rb–Co | 5.089 | 1 | 0.0073 | 0.0208 | 0.0400 | 0.0595 | 0.0889 | 0.1184 | 32% |
| Rb–Co | 5.098 | 1 | 0.0092 | 0.0300 | 0.0584 | 0.0872 | 0.1304 | 0.1738 | 44% |
| Cs–Tl | 4.095 | 1 | 0.0053 | 0.0170 | 0.0333 | 0.0497 | 0.0745 | 0.0992 | 42% |
| Cs–Tl | 4.297 | 1 | 0.0035 | 0.0088 | 0.0169 | 0.0252 | 0.0376 | 0.0501 | 44% |
| Cs–Tl | 4.317 | 1 | 0.0038 | 0.0101 | 0.0195 | 0.0291 | 0.0434 | 0.0579 | 44% |
| Cs–Tl | 4.333 | 1 | 0.0036 | 0.0091 | 0.0175 | 0.0260 | 0.0388 | 0.0517 | 45% |
| Cs–Tl | 4.473 | 1 | 0.0065 | 0.0225 | 0.0442 | 0.0661 | 0.0990 | 0.1320 | 38% |
| Cs–Tl | 4.506 | 1 | 0.0051 | 0.0165 | 0.0323 | 0.0482 | 0.0722 | 0.0962 | 34% |
| Cs–Tl | 4.526 | 1 | 0.0061 | 0.0207 | 0.0406 | 0.0607 | 0.0910 | 0.1212 | 33% |
| Cs–Tl | 4.550 | 1 | 0.0061 | 0.0211 | 0.0414 | 0.0619 | 0.0927 | 0.1235 | 36% |
| Cs–Tl | 4.590 | 1 | 0.0037 | 0.0096 | 0.0184 | 0.0275 | 0.0411 | 0.0547 | 37% |
| Cs–Tl | 4.610 | 1 | 0.0039 | 0.0104 | 0.0200 | 0.0298 | 0.0445 | 0.0593 | 35% |
| Cs–Tl | 4.649 | 1 | 0.0039 | 0.0106 | 0.0205 | 0.0305 | 0.0457 | 0.0608 | 37% |
| Cs–Tl | 4.707 | 1 | 0.0047 | 0.0140 | 0.0273 | 0.0408 | 0.0611 | 0.0813 | 30% |
| Cs–Tl | 4.825 | 1 | 0.0067 | 0.0237 | 0.0467 | 0.0698 | 0.1046 | 0.1393 | 29% |
| Cs–Tl | 4.877 | 1 | 0.0038 | 0.0104 | 0.0201 | 0.0300 | 0.0448 | 0.0597 | 60% |
| Cs–Tl | 4.922 | 1 | 0.0072 | 0.0264 | 0.0520 | 0.0778 | 0.1165 | 0.1553 | 20% |
| Cs–Tl | 5.111 | 1 | 0.0058 | 0.0189 | 0.0371 | 0.0554 | 0.0830 | 0.1106 | 23% |

Where a shell is narrow, a measurement sees its thermal σ² and the static variance of its lengths added together. By kind, and split at any gap of over 0.2 Å, these are:

| Pair | Contacts in the primitive cell | Mean length (Å) | Static variance (Å²) | Thermal σ² at 20 K (Å²) | At 300 K | Range of lengths (Å) | Range of σ² at 300 K |
| --- | --- | --- | --- | --- | --- | --- | --- |
| Co–Cl | 20 | 2.386 | 0.0122 | 0.0034 | 0.0083 | 2.242 to 2.570 | 0.0037 to 0.0173 |
| Rb–Cl | 37 | 3.544 | 0.0948 | 0.0124 | 0.1125 | 3.171 to 4.273 | 0.0199 to 0.6562 |
| Cs–Cl from 3.48 Å | 44 | 3.658 | 0.0130 | 0.0076 | 0.0496 | 3.485 to 3.958 | 0.0305 to 0.1259 |
| Cs–Cl from 4.27 Å | 1 | 4.268 | 0.0000 | 0.0202 | 0.2303 | 4.268 to 4.268 | 0.2303 to 0.2303 |
| Tl–Cl from 2.48 Å | 11 | 2.549 | 0.0043 | 0.0026 | 0.0067 | 2.482 to 2.658 | 0.0043 to 0.0114 |
| Tl–Cl from 2.92 Å | 13 | 3.080 | 0.0104 | 0.0049 | 0.0271 | 2.922 to 3.252 | 0.0155 to 0.0642 |
| Rb–Co from 3.85 Å | 9 | 4.204 | 0.0375 | 0.0079 | 0.0685 | 3.846 to 4.479 | 0.0393 to 0.0949 |
| Rb–Co from 4.72 Å | 6 | 4.959 | 0.0178 | 0.0121 | 0.1293 | 4.725 to 5.098 | 0.0595 to 0.3789 |
| Cs–Tl from 4.09 Å | 1 | 4.095 | 0.0000 | 0.0053 | 0.0497 | 4.095 to 4.095 | 0.0497 to 0.0497 |
| Cs–Tl from 4.30 Å | 15 | 4.620 | 0.0518 | 0.0050 | 0.0452 | 4.297 to 5.111 | 0.0252 to 0.0778 |

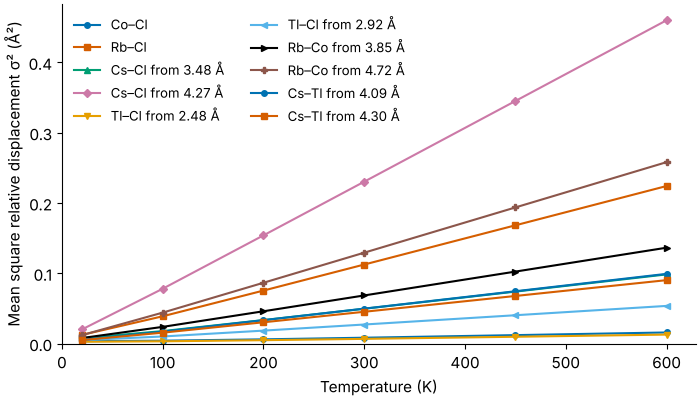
The mean σ² of each kind of near contact in S432. A stiff bond has a small value that rises slowly.

#### Pair distribution

Every pair within 13.5 Å adds a Gaussian of variance σ² at its distance. With ρᵢⱼ(r) the pairs of two elements per Å and per atom, each counted from both of its atoms, ρ the atoms per Å³ and w an element's weight, G(r) = Σ wᵢ·wⱼ·ρᵢⱼ(r)/(⟨w⟩²·r) − 4πr·ρ. Here ρ = 1/30.111. For X-rays w is taken as the atomic number, and for neutrons it is the natural element's scattering length in pymatgen's table. At 300 K, in 1/Å²:

| r (Å) | X-rays | neutrons |
| --- | --- | --- |
| 1.20 | −0.50 | −0.50 |
| 1.30 | −0.54 | −0.54 |
| 1.40 | −0.58 | −0.58 |
| 1.50 | −0.63 | −0.63 |
| 1.60 | −0.67 | −0.67 |
| 1.70 | −0.71 | −0.71 |
| 1.80 | −0.75 | −0.75 |
| 1.90 | −0.79 | −0.79 |
| 2.00 | −0.83 | −0.83 |
| 2.10 | −0.85 | −0.86 |
| 2.20 | −0.57 | −0.67 |
| 2.30 | −0.27 | −0.46 |
| 2.40 | −0.01 | −0.22 |
| 2.50 | 0.67 | 0.36 |
| 2.60 | 0.00 | −0.19 |
| 2.70 | −0.60 | −0.69 |
| 2.80 | −0.75 | −0.80 |
| 2.90 | −0.58 | −0.64 |
| 3.00 | −0.32 | −0.37 |
| 3.10 | −0.16 | −0.10 |
| 3.20 | −0.06 | 0.27 |
| 3.30 | 0.17 | 0.92 |
| 3.40 | 0.40 | 1.70 |
| 3.50 | 0.54 | 2.24 |
| 3.60 | 0.57 | 2.36 |
| 3.70 | 0.37 | 2.01 |
| 3.80 | 0.02 | 1.30 |
| 3.90 | −0.33 | 0.51 |
| 4.00 | −0.53 | −0.14 |
| 4.10 | −0.49 | −0.57 |
| 4.20 | −0.24 | −0.80 |
| 4.30 | 0.09 | −0.90 |
| 4.40 | 0.33 | −0.94 |
| 4.50 | 0.42 | −0.94 |
| 4.60 | 0.40 | −0.91 |
| 4.70 | 0.32 | −0.81 |
| 4.80 | 0.24 | −0.63 |
| 4.90 | 0.22 | −0.41 |
| 5.00 | 0.27 | −0.27 |
| 5.10 | 0.31 | −0.27 |
| 5.20 | 0.29 | −0.39 |
| 5.30 | 0.21 | −0.52 |
| 5.40 | 0.11 | −0.58 |
| 5.50 | 0.02 | −0.57 |
| 5.60 | −0.04 | −0.49 |
| 5.70 | −0.05 | −0.30 |
| 5.80 | 0.02 | 0.01 |
| 5.90 | 0.16 | 0.39 |
| 6.00 | 0.29 | 0.77 |
| 6.10 | 0.34 | 1.04 |
| 6.20 | 0.30 | 1.16 |
| 6.30 | 0.19 | 1.11 |
| 6.40 | 0.01 | 0.89 |
| 6.50 | −0.23 | 0.56 |
| 6.60 | −0.48 | 0.24 |
| 6.70 | −0.66 | 0.01 |
| 6.80 | −0.70 | −0.08 |
| 6.90 | −0.57 | −0.06 |
| 7.00 | −0.25 | 0.06 |
| 7.10 | 0.16 | 0.20 |
| 7.20 | 0.48 | 0.28 |
| 7.30 | 0.50 | 0.22 |
| 7.40 | 0.24 | 0.00 |
| 7.50 | −0.13 | −0.25 |
| 7.60 | −0.42 | −0.45 |
| 7.70 | −0.57 | −0.53 |
| 7.80 | −0.60 | −0.49 |
| 7.90 | −0.55 | −0.39 |
| 8.00 | −0.47 | −0.29 |

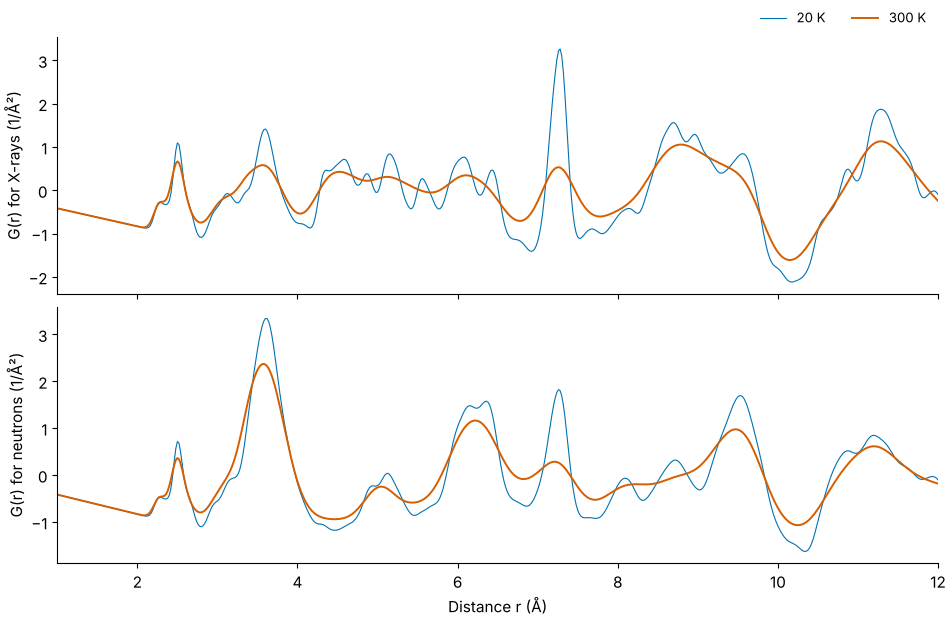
The reduced pair distribution function of S432 at 20 and 300 K, weighted for X-rays and for neutrons. The peaks' widths come from harmonic vibration alone, with no instrument's blur.

#### Kinetic energies and isotopes

An atom's kinetic energy K is half of its share of every mode's energy, and its mean force constant is its mass times its mean square angular frequency. K exceeds the classical 3kT/2 by an amount that, when hot, goes as the force constant over the mass, so among one element's sites the stiffest draws the heavy isotopes most. Modes too soft to count elsewhere are given their classical energy here. For a nominal isotope one unit heavier than the element's mean mass m, whether or not it has one, ln β = (K/kT − 3/2)/(m + 1), to first order in the mass. For the first site below at 300 K that is (40.834/25.852 − 1.5)/(35.45 + 1) = 2.18×10⁻³. Between two phases at equilibrium the difference of their 1000 ln β is the vibrational part of the fractionation, per thousand. In the heaviest elements the nucleus's size matters more.

| Element | Atoms | Nearest neighbour (Å) | K at 20 K (meV) | K at 300 K | K at 600 K | Force constant (N/m) | 1000 ln β at 300 K | At 600 K |
| --- | --- | --- | --- | --- | --- | --- | --- | --- |
| Cl | 1 | 2.495 | 14.640 | 40.834 | 78.596 | 59 | 2.18 | 0.55 |
| Cl | 1 | 2.519 | 14.630 | 40.817 | 78.587 | 58 | 2.16 | 0.55 |
| Cl | 1 | 2.504 | 14.656 | 40.847 | 78.603 | 59 | 2.20 | 0.56 |
| Cl | 1 | 2.396 | 14.776 | 40.929 | 78.645 | 61 | 2.28 | 0.58 |
| Cl | 1 | 2.403 | 14.718 | 40.896 | 78.628 | 61 | 2.25 | 0.57 |
| Cl | 1 | 2.396 | 14.784 | 40.937 | 78.649 | 62 | 2.29 | 0.58 |
| Cl | 1 | 2.358 | 13.024 | 40.651 | 78.506 | 54 | 1.99 | 0.50 |
| Cl | 1 | 2.364 | 12.808 | 40.615 | 78.488 | 53 | 1.95 | 0.49 |
| Cl | 1 | 2.357 | 12.816 | 40.635 | 78.499 | 53 | 1.97 | 0.50 |
| Cl | 1 | 2.484 | 13.105 | 40.778 | 78.574 | 58 | 2.12 | 0.54 |
| Cl | 1 | 2.499 | 13.223 | 40.774 | 78.571 | 57 | 2.12 | 0.54 |
| Cl | 1 | 2.482 | 13.441 | 40.852 | 78.611 | 60 | 2.20 | 0.56 |
| Cl | 1 | 2.537 | 13.461 | 40.695 | 78.528 | 55 | 2.03 | 0.52 |
| Cl | 1 | 2.503 | 14.140 | 40.888 | 78.627 | 60 | 2.24 | 0.57 |
| Cl | 1 | 2.269 | 14.652 | 41.161 | 78.771 | 69 | 2.53 | 0.64 |
| Cl | 1 | 2.242 | 13.570 | 41.015 | 78.700 | 65 | 2.37 | 0.61 |
| Cl | 1 | 2.267 | 12.997 | 40.827 | 78.601 | 59 | 2.17 | 0.55 |
| Cl | 1 | 2.261 | 14.734 | 41.169 | 78.775 | 69 | 2.54 | 0.65 |
| Cl | 1 | 2.314 | 15.135 | 41.365 | 78.873 | 74 | 2.75 | 0.70 |
| Cl | 1 | 2.246 | 12.044 | 40.798 | 78.591 | 59 | 2.14 | 0.55 |
| Cl | 1 | 2.271 | 13.727 | 40.912 | 78.643 | 61 | 2.26 | 0.58 |
| Cl | 1 | 2.524 | 12.721 | 40.559 | 78.459 | 51 | 1.89 | 0.48 |
| Cl | 1 | 2.503 | 13.721 | 40.780 | 78.572 | 57 | 2.13 | 0.54 |
| Cl | 1 | 2.555 | 12.546 | 40.478 | 78.417 | 49 | 1.80 | 0.46 |
| Co | 1 | 2.396 | 14.686 | 41.022 | 78.694 | 107 | 1.45 | 0.37 |
| Co | 1 | 2.357 | 14.687 | 40.946 | 78.655 | 103 | 1.40 | 0.35 |
| Co | 1 | 2.242 | 16.279 | 41.952 | 79.184 | 153 | 2.05 | 0.53 |
| Co | 1 | 2.246 | 16.702 | 42.057 | 79.236 | 158 | 2.12 | 0.54 |
| Rb | 1 | 3.412 | 5.232 | 39.013 | 77.674 | 16 | 0.11 | 0.03 |
| Rb | 1 | 3.220 | 6.552 | 39.198 | 77.767 | 29 | 0.19 | 0.05 |
| Rb | 1 | 3.177 | 6.050 | 39.135 | 77.735 | 24 | 0.16 | 0.04 |
| Rb | 1 | 3.171 | 6.082 | 39.149 | 77.742 | 25 | 0.17 | 0.04 |
| Cs | 1 | 3.567 | 5.177 | 39.004 | 77.669 | 24 | 0.07 | 0.02 |
| Cs | 1 | 3.509 | 5.303 | 39.022 | 77.678 | 26 | 0.07 | 0.02 |
| Cs | 1 | 3.528 | 5.155 | 39.003 | 77.669 | 24 | 0.07 | 0.02 |
| Cs | 1 | 3.485 | 4.692 | 38.962 | 77.648 | 19 | 0.05 | 0.01 |
| Tl | 1 | 2.941 | 5.237 | 39.037 | 77.686 | 42 | 0.05 | 0.01 |
| Tl | 1 | 2.482 | 8.780 | 39.781 | 78.065 | 166 | 0.19 | 0.05 |
| Tl | 1 | 3.025 | 4.405 | 38.941 | 77.638 | 27 | 0.03 | 0.01 |
| Tl | 1 | 2.503 | 8.635 | 39.772 | 78.060 | 164 | 0.19 | 0.05 |

### Limits

As a test, six supercells were drawn from the harmonic phonons' own distribution of displacements, with zero-point motion. This is the rms force that the harmonic constants miss in them, as a share of the whole, at the first of 100, 300 and 600 K where it passes 40%. The test's supercell is smaller than the phonons', and has harmonic constants of its own. A large share need not shift an element's mean frequency much.

| T (K) | All atoms of S432 | Cl | Co | Rb | Cs | Tl |
| --- | --- | --- | --- | --- | --- | --- |
| 100 | 25% | 24% | 24% | 41% | 30% | 25% |
| 300 | 53% | 53% | 40% | 76% | 63% | 40% |

The motion is harmonic, so the peaks are symmetric. These values have no error bar of their own. With the force constants interpolated between the supercell's own wave vectors, S432 has imaginary modes down to 0.24i THz, which are left out of any sum that meets them. At q = (1/2, 0, 0) in the conventional cell's reciprocal axes, interpolation gives 0.24i THz, and a supercell that holds that wave vector gives 0.26i THz. So the potential has a weak instability there, and values that hang on the lowest modes are unsure. The potential has no spins, so magnetic order, its heat capacity and its coupling to the lattice are left out. In S432 53% of the rms force at 300 K isn't harmonic, so its values at that temperature and above are rough. For Rb in S432 41% of the rms force isn't harmonic at 100 K, so that element's motion is rough from there. No separate long-range electric term is added to the phonons, so the splitting of longitudinal from transverse optical modes is missing at Γ and rough near it. The Rb–Cl shell has no clear end, as the next distance after 4.273 Å is 4.540 Å.

## Optical properties of CsRbTlCoCl6 in polymorph S432

It is one ordered structure, in space group P1.

#### Set-up

The cell has 40 atoms, and these vectors in Å, which fix the axes x, y and z and all fractional coordinates: a₁ = (7.2016, 0.0000, 0.0000); a₂ = (3.5920, 6.3688, 0.0000); a₃ = (0.1052, 3.6462, 26.3878). The ground state is that of r²SCAN+rVV10 in VASP, at 600 eV on a 3×3×1 mesh, with 368 valence electrons. A Hubbard U − J of 2.2 eV on the d shell of Co is added, as calculated in VASP for this composition, chosen within the range tried to match HSE06's moment, and the structure is kept as it was relaxed, without a U and with the relaxation's own spins. The spins are parallel, as in the relaxation, which need not be the lowest order.

```
       N       E                     dE             d eps       ncg     rms          rms(c)
DAV:   1     0.559193334768E+04    0.55919E+04   -0.16864E+05  7395   0.195E+03
DAV:   2     0.669253978696E+03   -0.49227E+04   -0.46486E+04  7440   0.760E+02
DAV:   3    -0.529379739326E+03   -0.11986E+04   -0.11223E+04  9300   0.419E+02
DAV:   4    -0.732531224134E+03   -0.20315E+03   -0.19846E+03  9600   0.207E+02
DAV:   5    -0.758845757174E+03   -0.26315E+02   -0.25802E+02  9600   0.935E+01
DAV:   6    -0.763775681042E+03   -0.49299E+01   -0.48524E+01  9600   0.364E+01    0.613E+02
DAV:   7    -0.638124017279E+03    0.12565E+03   -0.82073E+01  8730   0.767E+01    0.238E+02
DAV:   8    -0.630121287801E+03    0.80027E+01   -0.45459E+01  9600   0.604E+01    0.117E+02
DAV:   9    -0.629225431925E+03    0.89586E+00   -0.10875E+01  9510   0.249E+01    0.224E+01
DAV:  10    -0.629436152605E+03   -0.21072E+00   -0.72914E+00  9585   0.182E+01    0.284E+01
DAV:  11    -0.629674892373E+03   -0.23874E+00   -0.54098E+00  9345   0.108E+01    0.374E+01
DAV:  12    -0.629752253230E+03   -0.77361E-01   -0.10941E+00  9105   0.784E+00    0.371E+01
DAV:  13    -0.630411242309E+03   -0.65899E+00   -0.88990E-01  9480   0.841E+00    0.370E+01
DAV:  14    -0.630527376928E+03   -0.11613E+00   -0.17736E-01  9375   0.268E+00    0.381E+01
DAV:  15    -0.631788944581E+03   -0.12616E+01   -0.13448E+00  9480   0.253E+01    0.241E+01
DAV:  16    -0.630364605208E+03    0.14243E+01   -0.39776E+00  9555   0.279E+01    0.141E+01
DAV:  17    -0.631354595144E+03   -0.98999E+00   -0.19211E+00  9570   0.156E+01    0.147E+01
DAV:  18    -0.631382994511E+03   -0.28399E-01   -0.10193E+00  9600   0.168E+01    0.186E+01
DAV:  19    -0.631667375884E+03   -0.28438E+00   -0.39557E-01  9525   0.107E+01    0.114E+01
DAV:  20    -0.631948203950E+03   -0.28083E+00   -0.24305E-01  9495   0.943E+00    0.667E+00
DAV:  21    -0.631885285769E+03    0.62918E-01   -0.11721E-01  9225   0.841E+00    0.512E+00
DAV:  22    -0.632074300001E+03   -0.18901E+00   -0.49084E-01  8580   0.209E+01    0.471E+00
DAV:  23    -0.632139569779E+03   -0.65270E-01   -0.16931E-01  9435   0.475E+00    0.471E+00
DAV:  24    -0.632136305522E+03    0.32643E-02   -0.21469E-02  9555   0.220E+00    0.571E+00
DAV:  25    -0.632190826248E+03   -0.54521E-01   -0.26260E-02  9285   0.469E+00    0.364E+00
DAV:  26    -0.632215273440E+03   -0.24447E-01   -0.51711E-02  9495   0.504E+00    0.289E+00
DAV:  27    -0.632215092996E+03    0.18044E-03   -0.19295E-02  9450   0.126E+00    0.236E+00
DAV:  28    -0.632208426881E+03    0.66661E-02   -0.20227E-02  9060   0.280E+00    0.302E+00
DAV:  29    -0.632209739598E+03   -0.13127E-02   -0.25014E-02  9510   0.283E+00    0.153E+00
DAV:  30    -0.632210070940E+03   -0.33134E-03   -0.53023E-03  8775   0.293E-01    0.150E+00
DAV:  31    -0.632210487434E+03   -0.41649E-03   -0.11175E-03  8655   0.809E-01    0.169E+00
DAV:  32    -0.632212331727E+03   -0.18443E-02   -0.43541E-03  9090   0.167E+00    0.103E+00
DAV:  33    -0.632214862657E+03   -0.25309E-02   -0.10026E-02  9600   0.235E+00    0.344E+00
DAV:  34    -0.632215916104E+03   -0.10534E-02   -0.49958E-03  9405   0.614E-01    0.320E+00
DAV:  35    -0.632216295045E+03   -0.37894E-03   -0.84743E-04  9345   0.472E-01    0.293E+00
DAV:  36    -0.632216864218E+03   -0.56917E-03   -0.15944E-03  9465   0.111E+00    0.228E+00
DAV:  37    -0.632217684204E+03   -0.81999E-03   -0.22092E-03  9525   0.918E-01    0.162E+00
DAV:  38    -0.632217952462E+03   -0.26826E-03   -0.93425E-04  8205   0.177E-01    0.172E+00
DAV:  39    -0.632218755875E+03   -0.80341E-03   -0.11989E-03  9240   0.930E-01    0.146E+00
DAV:  40    -0.632219470603E+03   -0.71473E-03   -0.16294E-03  9030   0.759E-01    0.119E+00
DAV:  41    -0.632220371841E+03   -0.90124E-03   -0.12062E-03  8955   0.797E-01    0.132E+00
DAV:  42    -0.632220442745E+03   -0.70903E-04   -0.51898E-04  8190   0.126E-01    0.123E+00
DAV:  43    -0.632220816050E+03   -0.37330E-03   -0.89159E-05  5925   0.236E-01    0.122E+00
DAV:  44    -0.632222518140E+03   -0.17021E-02   -0.11412E-03  9060   0.864E-01    0.825E-01
DAV:  45    -0.632223167543E+03   -0.64940E-03   -0.98472E-04  8220   0.414E-01    0.469E-01
DAV:  46    -0.632223143561E+03    0.23982E-04   -0.14706E-04  6690   0.462E-02    0.467E-01
DAV:  47    -0.632223155621E+03   -0.12060E-04   -0.15811E-05  4830   0.548E-02    0.448E-01
DAV:  48    -0.632223576359E+03   -0.42074E-03   -0.26899E-04  6645   0.361E-01    0.676E-01
DAV:  49    -0.632223446720E+03    0.12964E-03   -0.83741E-05  5145   0.178E-01    0.739E-01
DAV:  50    -0.632223483147E+03   -0.36426E-04   -0.30419E-05  4470   0.937E-02    0.797E-01
DAV:  51    -0.632223465148E+03    0.17999E-04   -0.27400E-05  4530   0.129E-01    0.870E-01
DAV:  52    -0.632224004017E+03   -0.53887E-03   -0.81843E-04  8880   0.385E-01    0.441E-01
DAV:  53    -0.632224910634E+03   -0.90662E-03   -0.60716E-04  8340   0.402E-01    0.667E-01
DAV:  54    -0.632225604079E+03   -0.69345E-03   -0.36353E-04  7230   0.321E-01    0.776E-01
DAV:  55    -0.632226476101E+03   -0.87202E-03   -0.47323E-04  7830   0.499E-01    0.577E-01
DAV:  56    -0.632227161065E+03   -0.68496E-03   -0.49269E-04  7695   0.372E-01    0.533E-01
DAV:  57    -0.632227875376E+03   -0.71431E-03   -0.43284E-04  8415   0.456E-01    0.591E-01
DAV:  58    -0.632228294559E+03   -0.41918E-03   -0.25440E-04  7545   0.252E-01    0.636E-01
DAV:  59    -0.632228423947E+03   -0.12939E-03   -0.59298E-05  5070   0.141E-01    0.670E-01
DAV:  60    -0.632229216872E+03   -0.79293E-03   -0.50255E-04  6915   0.513E-01    0.628E-01
DAV:  61    -0.632229795424E+03   -0.57855E-03   -0.45825E-04  7875   0.338E-01    0.541E-01
DAV:  62    -0.632229964977E+03   -0.16955E-03   -0.17918E-04  5340   0.142E-01    0.692E-01
DAV:  63    -0.632230157334E+03   -0.19236E-03   -0.82317E-05  5625   0.185E-01    0.593E-01
DAV:  64    -0.632230977804E+03   -0.82047E-03   -0.94354E-04  7920   0.620E-01    0.541E-01
DAV:  65    -0.632231535319E+03   -0.55752E-03   -0.50861E-04  7665   0.343E-01    0.554E-01
DAV:  66    -0.632231821003E+03   -0.28568E-03   -0.11381E-04  6000   0.197E-01    0.591E-01
DAV:  67    -0.632232409089E+03   -0.58809E-03   -0.37488E-04  7245   0.368E-01    0.646E-01
DAV:  68    -0.632232708147E+03   -0.29906E-03   -0.18913E-04  6405   0.218E-01    0.697E-01
DAV:  69    -0.632232925383E+03   -0.21724E-03   -0.68995E-05  5280   0.200E-01    0.667E-01
DAV:  70    -0.632233339361E+03   -0.41398E-03   -0.43369E-04  7110   0.341E-01    0.576E-01
DAV:  71    -0.632233516237E+03   -0.17688E-03   -0.11184E-04  5745   0.138E-01    0.566E-01
DAV:  72    -0.632233796643E+03   -0.28041E-03   -0.10259E-04  5445   0.208E-01    0.567E-01
DAV:  73    -0.632234287467E+03   -0.49082E-03   -0.41868E-04  6900   0.351E-01    0.530E-01
DAV:  74    -0.632234490303E+03   -0.20284E-03   -0.13527E-04  5850   0.153E-01    0.509E-01
DAV:  75    -0.632234860821E+03   -0.37052E-03   -0.20316E-04  6135   0.289E-01    0.515E-01
DAV:  76    -0.632235043628E+03   -0.18281E-03   -0.92862E-05  5385   0.150E-01    0.513E-01
DAV:  77    -0.632235025776E+03    0.17852E-04   -0.74865E-05  4920   0.547E-02    0.531E-01
DAV:  78    -0.632235026263E+03   -0.48662E-06   -0.75964E-06  3675   0.267E-02
   1 F= -.63223503E+03 E0= -.63223503E+03  d E =-.349518E-16  mag=    11.9998
```

Its density was then held while many empty bands were found on other meshes. ε₂ is the sum of the squared dipoles of all the vertical transitions at each energy, broadened by Gaussians of 0.1 eV, since tetrahedra need too much memory in so large a cell. This treats electrons and holes as independent, so it has no excitons, no local fields and no transitions that need a phonon. These are the optical run's main settings.

```
ENCUT = 600
NBANDS = 525
ISMEAR = 0
SIGMA = 0.1
ISPIN = 2
LDAU = True
LDAUL = -1 2 -1 -1 -1
LDAUU = 0.0 2.2 0.0 0.0 0.0
METAGGA = R2SCAN
LUSE_VDW = True
BPARAM = 11.95
CPARAM = 0.0093
ICHARG = 11
LOPTICS = True
OMEGAMAX = 120
NEDOS = 12001
CSHIFT = 1e-06
```

#### Convergence

On the 3×2×1 mesh VASP's real part begins with the static tensor:

```
  frequency dependent      REAL DIELECTRIC FUNCTION (independent particle, no local field effects) density-density
     E(ev)        X           Y           Z
    0.000000    3.348474    3.402634    3.457753
```

On the 4×3×1 mesh VASP's real part begins with the static tensor:

```
  frequency dependent      REAL DIELECTRIC FUNCTION (independent particle, no local field effects) density-density
     E(ev)        X           Y           Z
    0.000000    3.337063    3.371534    3.458534
```

| Mesh | Distinct points | Bands | Complete to (eV) | Least direct gap (eV) | ε₁(0) along x | Along y | Along z | Mean |
| --- | --- | --- | --- | --- | --- | --- | --- | --- |
| 3×2×1 | 4 | 540 | 22.58 | 1.323 | 3.348 | 3.402 | 3.457 | 3.403 |
| 4×3×1 | 7 | 540 | 22.56 | 1.342 | 3.337 | 3.371 | 3.458 | 3.389 |

A run is complete up to its top band's lowest level, measured from the valence top. VASP rounds the number of bands up to suit its processors, so two meshes can have unlike numbers. The finer mesh is the one used from here on. As a check, the static limit was also summed directly from the dipoles at the mesh's points, as ε = 1 + (8π e²/V) Σ w r²/ΔE, where r² is the squared dipole as a mean over x, y and z, with e² = 14.400 eV Å, V = 1210.30 Å³ and w each point's weight with its spins. That gives 3.389, against 3.389 from VASP. Up to 20 eV, where both runs are complete, this sum is 3.312 on the coarser mesh and 3.298 on the finer. The table shows how this sum and the oscillator strengths build up with the transitions' energy.

| Up to (eV) | ε₁(0) so far | Electrons' worth of strength |
| --- | --- | --- |
| 2 | 1.027 | 0.08 |
| 3 | 1.144 | 0.72 |
| 4 | 1.274 | 2.14 |
| 5 | 1.379 | 4.08 |
| 6 | 1.604 | 9.89 |
| 7 | 1.782 | 16.50 |
| 8 | 1.950 | 24.88 |
| 9 | 2.172 | 38.99 |
| 10 | 2.390 | 56.22 |
| 12 | 2.700 | 88.83 |
| 14 | 2.942 | 124.57 |
| 16 | 3.120 | 159.40 |
| 18 | 3.221 | 185.04 |
| 20 | 3.298 | 208.96 |
| 22 | 3.337 | 223.88 |
| 24 | 3.357 | 233.49 |
| 26 | 3.370 | 240.31 |
| 28 | 3.377 | 244.66 |
| 30 | 3.381 | 247.90 |
| all | 3.389 | 258.86 |

A complete set of bands would give about the cell's 368 electrons, so 109 are missing, all in transitions above 22.56 eV. One electron's strength at the energy ΔE adds (4π e² ħ²/mV)/ΔE² = 1.14 eV²/ΔE² to the static permittivity. So the permittivity here is too low, by at most 109 × 1.14/22.56² = 0.24, and by less as far as those transitions lie higher.

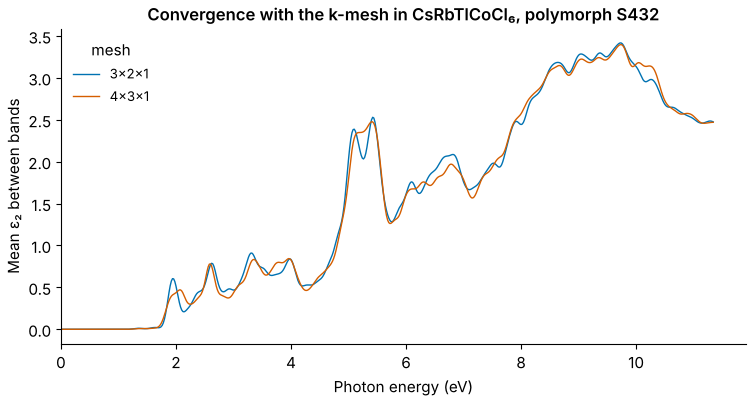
The mean ε₂ of transitions between bands on each k-mesh, as calculated, with no shift and no further smoothing.

#### The gap

The band edges were sought on the finer mesh and in a further run at the held density, at Γ and at the points where the band edges lay without a U. These are VASP's levels in eV round the gap, where the edges and the least direct gap lie.

```
 spin component 1
 k-point     7 :      -0.2500    0.3333    0.0000
  band No.  band energies     occupation
    189       0.3554      1.00000
    190       1.1398      1.00000
    191       2.5105      0.00000
    192       3.0429      0.00000
 spin component 1
 k-point     1 :       0.0000    0.0000    0.0000
  band No.  band energies     occupation
    189       0.5008      1.00000
    190       0.5622      1.00000
    191       2.0958      0.00000
    192       2.8809      0.00000
 spin component 2
 k-point     1 :       0.0000    0.0000    0.0000
  band No.  band energies     occupation
    177       0.6763      1.00000
    178       0.7592      1.00000
    179       2.1011      0.00000
    180       2.8764      0.00000
```

So r²SCAN+rVV10+U has the valence top at (-0.25, 0.333, 0), spin 1 and the conduction bottom at Γ, spin 1, and its gap is 2.0958 − 1.1398 = 0.956 eV. The least direct gap is 1.342 eV, at Γ, spin 2.

A semilocal functional tends to make gaps too narrow, so the levels were calculated again in the hybrid HSE06, with no U. A gap needs fewer k-points than a spectrum does. It was run at 500 eV on a 2×2×1 mesh, with the points where the band edges lay without a U added at no weight where the mesh lacks them. r²SCAN+U was run first with the same settings and no rVV10, to give the starting orbitals and a gap to compare with.

```
 spin component 1
 k-point     1 :       0.0000    0.0000    0.0000
  band No.  band energies     occupation
    189       0.5327      1.00000
    190       0.5939      1.00000
    191       2.1223      0.00000
    192       2.8895      0.00000
 k-point     2 :       0.5000    0.0000    0.0000
  band No.  band energies     occupation
    189       0.5150      1.00000
    190       1.0044      1.00000
    191       2.5255      0.00000
    192       2.8271      0.00000
 k-point     3 :       0.0000    0.5000    0.0000
  band No.  band energies     occupation
    189       0.5710      1.00000
    190       1.1276      1.00000
    191       2.4595      0.00000
    192       3.1269      0.00000
 k-point     4 :       0.5000    0.5000    0.0000
  band No.  band energies     occupation
    189       0.5059      1.00000
    190       1.1159      1.00000
    191       2.5261      0.00000
    192       3.1014      0.00000
 spin component 2
 k-point     1 :       0.0000    0.0000    0.0000
  band No.  band energies     occupation
    177       0.6185      1.00000
    178       0.6338      1.00000
    179       2.1265      0.00000
    180       2.8834      0.00000
 k-point     2 :       0.5000    0.0000    0.0000
  band No.  band energies     occupation
    177       0.6466      1.00000
    178       0.7536      1.00000
    179       2.5327      0.00000
    180       2.7917      0.00000
 k-point     3 :       0.0000    0.5000    0.0000
  band No.  band energies     occupation
    177       0.7025      1.00000
    178       0.7736      1.00000
    179       2.4674      0.00000
    180       3.1089      0.00000
 k-point     4 :       0.5000    0.5000    0.0000
  band No.  band energies     occupation
    177       0.7322      1.00000
    178       0.7653      1.00000
    179       2.5355      0.00000
    180       3.0706      0.00000
```

Its gap is 2.1223 − 1.1276 = 0.995 eV, and its least direct gap among these few points 1.332 eV. The hybrid then took these settings and cycles.

```
ENCUT = 500
NBANDS = 208
ISPIN = 2
GGA = PE
LHFCALC = True
HFSCREEN = 0.20787
PRECFOCK = Fast
```

```
       N       E                     dE             d eps       ncg     rms          rms(c)
DAV:   1    -0.192669495605E+03   -0.19267E+03   -0.52196E+00  5040   0.155E+01    0.220E+01
DAV:   2    -0.192727420844E+03   -0.57925E-01   -0.51779E-01  6336   0.764E+00    0.233E+01
DAV:   3    -0.192731939972E+03   -0.45191E-02   -0.69303E-02  6512   0.329E+00    0.185E+01
DAV:   4    -0.192732237976E+03   -0.29800E-03   -0.13790E-02  5120   0.693E-01    0.144E+01
DAV:   5    -0.192731852886E+03    0.38509E-03   -0.41556E-03  3072   0.753E-01    0.111E+01
DAV:   6    -0.192731588140E+03    0.26475E-03   -0.29369E-03  2944   0.539E-01    0.851E+00
DAV:   7    -0.192731405362E+03    0.18278E-03   -0.13887E-03  2672   0.423E-01
   1 F= -.19273141E+03 E0= -.19273141E+03  d E =-.208752E-12  mag=    12.0000
```

These are its levels at every point that was run.

```
 spin component 1
 k-point     1 :       0.0000    0.0000    0.0000
  band No.  band energies     occupation
    189       0.0323      1.00000
    190       0.0656      1.00000
    191       2.3681      0.00000
    192       3.1614      0.00000
 k-point     2 :       0.5000    0.0000    0.0000
  band No.  band energies     occupation
    189      -0.0550      1.00000
    190       0.6425      1.00000
    191       2.8174      0.00000
    192       3.1105      0.00000
 k-point     3 :       0.0000    0.5000    0.0000
  band No.  band energies     occupation
    189       0.0039      1.00000
    190       0.7793      1.00000
    191       2.7462      0.00000
    192       3.4339      0.00000
 k-point     4 :       0.5000    0.5000    0.0000
  band No.  band energies     occupation
    189      -0.0677      1.00000
    190       0.7651      1.00000
    191       2.8170      0.00000
    192       3.4085      0.00000
 spin component 2
 k-point     1 :       0.0000    0.0000    0.0000
  band No.  band energies     occupation
    177      -0.1444      1.00000
    178       0.0879      1.00000
    179       2.3705      0.00000
    180       3.1562      0.00000
 k-point     2 :       0.5000    0.0000    0.0000
  band No.  band energies     occupation
    177      -0.0048      1.00000
    178       0.2421      1.00000
    179       2.8215      0.00000
    180       3.0776      0.00000
 k-point     3 :       0.0000    0.5000    0.0000
  band No.  band energies     occupation
    177      -0.0170      1.00000
    178       0.4034      1.00000
    179       2.7515      0.00000
    180       3.4173      0.00000
 k-point     4 :       0.5000    0.5000    0.0000
  band No.  band energies     occupation
    177       0.0043      1.00000
    178       0.3870      1.00000
    179       2.8236      0.00000
    180       3.3815      0.00000
```

The valence top lies at (0, 0.5, 0) in spin 1 and the conduction bottom at Γ in spin 1, so the gap is 2.3681 − 0.7793 = 1.589 eV. Among these points the least direct gap is 1.967 eV, at (0, 0.5, 0). At the same settings the hybrid thus changes the gap by +0.594 eV. Those settings, with no rVV10, a lower cutoff and fewer points, take the gap from r²SCAN+rVV10+U's 0.956 to 0.995 eV, which no error bar here covers. Against the gap of the spectrum's own bands, HSE06's lies 1.5888 − 0.9560 = 0.6328 eV higher. Moving all their empty levels up by that puts their least direct gap at 1.342 + 0.633 = 1.97 eV.

These are the gaps within each spin, from the levels of those two runs.

| Spin | r²SCAN+U (eV) | HSE06 (eV) | Change |
| --- | --- | --- | --- |
| 1 | 0.995 | 1.589 | +0.594 |
| 2 | 1.353 | 1.967 | +0.614 |

Spin–orbit coupling was left out, since without a U no p, d or f shell of arsenic or a heavier element makes up 5% of either band edge.

#### Which transitions are allowed

A transition's oscillator strength along an axis is f = ΔE |r|² / (ħ²/2m), with r the dipole between its two states, read from VASP's file WAVEDER. It is added up over degenerate levels, for one spin. ħ²/2m is 3.810 eV Å². Here and below, physical constants are CODATA's. V1 is the highest filled band and C1 the lowest empty one. Here a transition counts as allowed if f reaches 0.05 along some axis, as forbidden if it stays under 0.001, and as weak in between. These are the lowest at the points of the further run, among those from at most the 11 highest filled bands to at most the 7 lowest empty ones, with r²SCAN+rVV10+U's own energies.

At Γ:

| ΔE (eV) | Spin | From | To | r² along x, y, z (Å²) | f along x | f along y | f along z | Kind |
| --- | --- | --- | --- | --- | --- | --- | --- | --- |
| 1.342 | 2 | V1 (Co d 61%, Cl p 25% and Tl s 11%) | C1 (Tl s 59% and Cl p 32%) | 0.0001, 0.0010, 0.0709 | 0.0000 | 0.0003 | 0.0250 | weak |
| 1.425 | 2 | V2 (Co d 78% and Cl p 18%) | C1 (Tl s 59% and Cl p 32%) | 0.0006, 0.0000, 0.0074 | 0.0002 | 0.0000 | 0.0028 | weak |
| 1.534 | 1 | V1 (Cl p 61% and Co d 36%) | C1 (Tl s 59% and Cl p 32%) | 0.0074, 0.0000, 0.0002 | 0.0030 | 0.0000 | 0.0001 | weak |
| 1.595 | 1 | V2 (Cl p 60% and Co d 37%) | C1 (Tl s 59% and Cl p 32%) | 0.0000, 0.0090, 0.0014 | 0.0000 | 0.0038 | 0.0006 | weak |
| 1.631 | 1 | V3 (Cl p 50% and Tl s 39%) | C1 (Tl s 59% and Cl p 32%) | 0.0000, 0.0000, 0.1239 | 0.0000 | 0.0000 | 0.0530 | allowed |
| 1.808 | 2 | V3 (Co d 53%, Cl p 28% and Tl s 16%) | C1 (Tl s 59% and Cl p 32%) | 0.0000, 0.0001, 0.0004 | 0.0000 | 0.0000 | 0.0002 | forbidden |
| 1.925 | 2 | V4 (Co d 65% and Cl p 34%) | C1 (Tl s 59% and Cl p 32%) | 0.0002, 0.0002, 0.0005 | 0.0001 | 0.0001 | 0.0003 | forbidden |
| 2.006 | 2 | V5 (Cl p 81% and Co d 18%) | C1 (Tl s 59% and Cl p 32%) | 0.0000, 0.0001, 0.0025 | 0.0000 | 0.0001 | 0.0013 | weak |
| 2.012 | 2 | V6 (Co d 74% and Cl p 25%) | C1 (Tl s 59% and Cl p 32%) | 0.0002, 0.0000, 0.0280 | 0.0001 | 0.0000 | 0.0148 | weak |
| 2.059 | 1 | V4 (Cl p 99%) | C1 (Tl s 59% and Cl p 32%) | 0.0000, 0.0000, 0.0028 | 0.0000 | 0.0000 | 0.0015 | weak |
| 2.067 | 1 | V5 (Cl p 60% and Co d 38%) | C1 (Tl s 59% and Cl p 32%) | 0.0013, 0.0000, 0.0001 | 0.0007 | 0.0000 | 0.0001 | forbidden |
| 2.086 | 2 | V7 (Cl p 79% and Co d 19%) | C1 (Tl s 59% and Cl p 32%) | 0.0013, 0.0017, 0.0001 | 0.0007 | 0.0009 | 0.0000 | forbidden |

At (0.5, 0.5, 0):

| ΔE (eV) | Spin | From | To | r² along x, y, z (Å²) | f along x | f along y | f along z | Kind |
| --- | --- | --- | --- | --- | --- | --- | --- | --- |
| 1.396 | 1 | V1 (Cl p 45%, Tl s 37% and Co d 13%) | C1 (Tl s 57% and Cl p 37%) | 0.0004, 0.0001, 0.0000 | 0.0001 | 0.0001 | 0.0000 | forbidden |
| 1.624 | 2 | V1 (Co d 40%, Cl p 31% and Tl s 26%) | C1 (Tl s 56% and Cl p 37%) | 0.0008, 0.0003, 0.0001 | 0.0003 | 0.0001 | 0.0000 | forbidden |
| 1.838 | 2 | V2 (Co d 82% and Cl p 17%) | C1 (Tl s 56% and Cl p 37%) | 0.0003, 0.0000, 0.0001 | 0.0001 | 0.0000 | 0.0001 | forbidden |
| 1.991 | 1 | V1 (Cl p 45%, Tl s 37% and Co d 13%) | C2 (Tl s 57% and Cl p 38%) | 0.4389, 0.2952, 0.0282 | 0.2293 | 0.1542 | 0.0147 | allowed |
| 2.045 | 1 | V2 (Cl p 59% and Co d 38%) | C1 (Tl s 57% and Cl p 37%) | 0.0002, 0.0006, 0.0000 | 0.0001 | 0.0003 | 0.0000 | forbidden |
| 2.108 | 2 | V3 (Co d 61%, Cl p 23% and Tl s 14%) | C1 (Tl s 56% and Cl p 37%) | 0.0000, 0.0001, 0.0002 | 0.0000 | 0.0001 | 0.0001 | forbidden |
| 2.179 | 2 | V1 (Co d 40%, Cl p 31% and Tl s 26%) | C2 (Tl s 52% and Cl p 35%) | 0.2432, 0.0978, 0.0278 | 0.1391 | 0.0560 | 0.0159 | allowed |
| 2.324 | 2 | V4 (Co d 59%, Cl p 27% and Tl s 13%) | C1 (Tl s 56% and Cl p 37%) | 0.1971, 0.0662, 0.1130 | 0.1202 | 0.0404 | 0.0689 | allowed |
| 2.393 | 2 | V2 (Co d 82% and Cl p 17%) | C2 (Tl s 52% and Cl p 35%) | 0.0019, 0.0031, 0.0299 | 0.0012 | 0.0019 | 0.0188 | weak |
| 2.425 | 2 | V5 (Co d 70% and Cl p 28%) | C1 (Tl s 56% and Cl p 37%) | 0.0058, 0.0012, 0.0060 | 0.0037 | 0.0008 | 0.0038 | weak |
| 2.456 | 2 | V6 (Co d 76% and Cl p 23%) | C1 (Tl s 56% and Cl p 37%) | 0.0000, 0.0000, 0.0085 | 0.0000 | 0.0000 | 0.0055 | weak |
| 2.477 | 2 | V7 (Co d 75% and Cl p 22%) | C1 (Tl s 56% and Cl p 37%) | 0.0007, 0.0002, 0.0218 | 0.0004 | 0.0001 | 0.0142 | weak |

The lowest transition, at Γ, goes from Co d 61%, Cl p 25% and Tl s 11% to Tl s 59% and Cl p 32%. It is weak, with f = 0.025 along z. The lowest allowed one at the points listed lies 0.289 eV higher, at Γ.

#### The spectrum

These are rows of VASP's imaginary part, every 0.1 eV and then every 0.5, on the 4×3×1 mesh, from just under the gap, before any shift.

```
  frequency dependent IMAGINARY DIELECTRIC FUNCTION (independent particle, no local field effects) density-density
     E(ev)      X         Y         Z
    1.100000    0.000000    0.000001    0.000047
    1.200000    0.000016    0.000090    0.002209
    1.300000    0.000446    0.000862    0.015401
    1.400000    0.002524    0.001810    0.021778
    1.500000    0.004285    0.002826    0.017957
    1.600000    0.003756    0.004037    0.030372
    1.700000    0.027246    0.018436    0.046569
    1.800000    0.170216    0.167390    0.172951
    1.900000    0.332105    0.426896    0.370474
    2.000000    0.279267    0.431488    0.618607
    2.100000    0.238071    0.551465    0.589513
    2.200000    0.151518    0.378459    0.387995
    2.300000    0.180842    0.313196    0.438940
    2.400000    0.209310    0.311710    0.625143
    2.500000    0.327021    0.384604    0.900833
    2.600000    0.571796    0.653652    1.119326
    2.700000    0.459229    0.440678    0.701431
    2.800000    0.346662    0.281580    0.576446
    2.900000    0.253822    0.387976    0.491079
    3.000000    0.446861    0.406888    0.461644
    3.100000    0.633381    0.549226    0.404711
    3.200000    0.599584    0.816965    0.415437
    3.300000    0.804897    1.103019    0.492734
    3.400000    0.956839    0.876350    0.566412
    3.500000    0.757377    0.650681    0.645865
    3.600000    0.639613    0.662925    0.663236
    3.700000    0.701666    0.782630    0.785983
    3.800000    0.669713    0.769007    0.951017
    3.900000    0.707569    0.716606    1.013856
    4.000000    0.822903    0.763182    0.891172
    4.100000    0.642075    0.656486    0.648680
    4.200000    0.450149    0.503197    0.544501
    4.300000    0.417959    0.445939    0.554070
    4.400000    0.539816    0.413283    0.700558
    4.500000    0.611092    0.426942    0.865347
    4.600000    0.664905    0.513005    0.934722
    4.700000    0.815967    0.667587    0.861377
    4.800000    1.180383    0.989516    0.809455
    4.900000    1.576063    1.599628    0.831585
    5.000000    2.103693    2.279298    0.918983
    5.100000    2.685211    2.954763    1.221897
    5.200000    2.633325    2.997571    1.458538
    5.300000    2.591391    2.732333    1.804128
    5.400000    2.449745    2.424384    2.540174
    5.500000    2.191742    2.000878    2.707397
    5.600000    1.547228    1.546454    1.883006
    5.700000    1.181739    1.131260    1.505131
    5.800000    1.184975    1.002596    1.716901
    5.900000    1.136441    1.014757    1.998813
    6.000000    1.090137    1.057871    2.636870
    6.100000    1.166128    1.000419    2.853786
    6.200000    1.305424    1.070086    2.723206
    6.300000    1.423198    1.262430    2.593925
    6.400000    1.491042    1.326940    2.313672
    6.500000    1.555898    1.401755    2.359294
    6.600000    1.588622    1.472100    2.438193
    6.700000    1.665497    1.602226    2.459296
    6.800000    1.800894    1.739940    2.368251
    6.900000    1.834626    1.914967    1.947411
    7.000000    1.730500    1.853675    1.762247
    7.100000    1.547924    1.585352    1.667773
    7.200000    1.632744    1.493395    1.655993
    7.300000    1.775229    1.700939    1.825906
    7.400000    1.839008    1.823412    1.936034
    7.500000    1.862081    1.922568    2.030060
    7.600000    1.927302    2.048922    2.121910
    7.700000    2.018177    2.065221    2.237678
    7.800000    2.215498    2.321382    2.448471
    7.900000    2.421733    2.579928    2.489319
    8.000000    2.495314    2.577443    2.666925
    8.100000    2.604361    2.649592    2.842428
    8.200000    2.748936    2.741385    2.883504
    8.300000    2.886013    2.769445    2.931775
    8.400000    2.908642    2.919144    3.053234
    8.500000    2.961870    3.073144    3.199992
    8.600000    3.186341    3.141424    3.059964
    8.700000    3.269340    3.295177    2.849965
    8.800000    3.029715    3.378817    2.725361
    8.900000    3.087714    3.493399    2.684904
    9.000000    3.260918    3.604021    2.752700
    9.100000    3.279332    3.514334    2.855990
    9.200000    3.356642    3.388942    2.805349
    9.300000    3.434822    3.386985    2.863610
    9.400000    3.455655    3.375016    2.841001
    9.500000    3.409463    3.371609    2.888093
    9.600000    3.467342    3.554652    2.902257
    9.700000    3.626082    3.649223    2.899337
    9.800000    3.624058    3.493214    2.921516
    9.900000    3.366159    3.281748    2.832613
   10.000000    3.325795    3.331310    2.837281
   10.100000    3.297170    3.261167    2.917430
   10.200000    3.185125    3.227096    3.005660
   10.300000    3.102181    3.160136    3.082454
   10.400000    2.957734    2.898869    2.943643
   10.500000    2.755000    2.660236    2.763753
   10.600000    2.645753    2.590013    2.704141
   10.700000    2.574313    2.549808    2.663858
   10.800000    2.586729    2.522713    2.591803
   10.900000    2.624001    2.489665    2.612308
   11.000000    2.553271    2.396137    2.664814
   11.100000    2.482242    2.343555    2.609770
   11.200000    2.459548    2.380297    2.539485
   11.300000    2.485210    2.411580    2.503985
   11.500000    2.429775    2.476930    2.532111
   12.000000    2.558577    2.614562    2.556845
   12.500000    2.417986    2.391649    2.393603
   13.000000    2.352632    2.347275    2.375198
   13.500000    2.482316    2.465179    2.507477
   14.000000    2.326751    2.392042    2.413498
   14.500000    2.287470    2.362326    2.170319
   15.000000    2.138312    2.205582    2.199798
   15.500000    1.951310    1.908470    1.941872
   16.000000    1.657945    1.582105    1.530484
   16.500000    1.469419    1.428582    1.377121
   17.000000    1.353829    1.341395    1.263408
   17.500000    1.291026    1.284832    1.233381
   18.000000    1.342413    1.290787    1.302041
   18.500000    1.293409    1.294255    1.276567
   19.000000    1.152528    1.213594    1.213182
   19.500000    0.966597    1.008402    1.033975
   20.000000    0.815526    0.805528    0.847837
   20.500000    0.731665    0.693988    0.703168
   21.000000    0.643426    0.653832    0.677524
   21.500000    0.558793    0.558859    0.566946
   22.000000    0.456738    0.466980    0.456205
   22.500000    0.418019    0.418235    0.430464
```

Every transition under 30 eV was moved up by the 0.633 eV that brings the gap to HSE06's, with its dipole kept, and ε₁ was found again. That takes the mean static permittivity from 3.39 to 3.20, with principal values from 3.14 to 3.28.

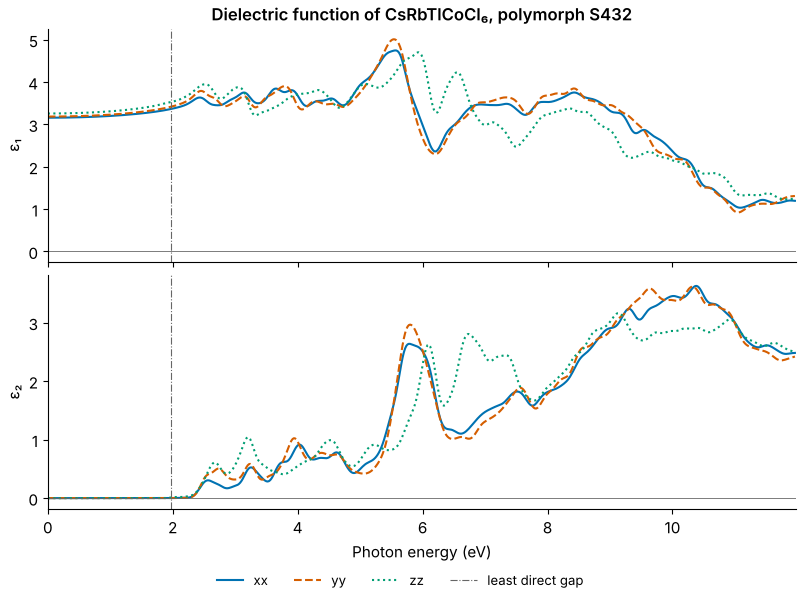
The real (top) and imaginary (bottom) diagonal parts of the dielectric tensor from independent transitions in r²SCAN+rVV10+U, moved up by 0.63 eV to HSE06's gap, smoothed by 0.05 eV.

The table gives the tensor that results, in the axes above, each value as a mean over 0.02 eV. The complex index is n + ik = √ε, the absorption coefficient is α = 4πk/λ, and the reflectance face on is |(√ε − 1)/(√ε + 1)|². In the table n, k and α are those of the mean of the tensor's diagonal, and R is the mean over its three principal polarisations.

| Energy (eV) | ε₁ xx | ε₁ yy | ε₁ zz | ε₁ xy | ε₁ xz | ε₁ yz | ε₂ xx | ε₂ yy | ε₂ zz | ε₂ xy | ε₂ xz | ε₂ yz | n | k | α (1/µm) | R (%) |
| --- | --- | --- | --- | --- | --- | --- | --- | --- | --- | --- | --- | --- | --- | --- | --- | --- |
| 0.0 | 3.16 | 3.18 | 3.26 | 0.02 | -0.03 | 0.04 | 0.00 | 0.00 | 0.00 | 0.00 | 0.00 | 0.00 | 1.789 | 0.000 | 0.00 | 8.0 |
| 0.5 | 3.17 | 3.20 | 3.27 | 0.02 | -0.03 | 0.04 | 0.00 | 0.00 | 0.00 | 0.00 | 0.00 | 0.00 | 1.792 | 0.000 | 0.00 | 8.0 |
| 1.0 | 3.20 | 3.23 | 3.31 | 0.02 | -0.03 | 0.04 | 0.00 | 0.00 | 0.00 | 0.00 | 0.00 | 0.00 | 1.802 | 0.000 | 0.00 | 8.2 |
| 1.1 | 3.21 | 3.24 | 3.32 | 0.02 | -0.03 | 0.04 | 0.00 | 0.00 | 0.00 | 0.00 | 0.00 | 0.00 | 1.805 | 0.000 | 0.00 | 8.2 |
| 1.2 | 3.22 | 3.25 | 3.33 | 0.02 | -0.03 | 0.04 | 0.00 | 0.00 | 0.00 | 0.00 | 0.00 | 0.00 | 1.808 | 0.000 | 0.00 | 8.3 |
| 1.3 | 3.23 | 3.27 | 3.35 | 0.02 | -0.03 | 0.04 | 0.00 | 0.00 | 0.00 | 0.00 | 0.00 | 0.00 | 1.812 | 0.000 | 0.00 | 8.3 |
| 1.4 | 3.24 | 3.28 | 3.37 | 0.02 | -0.03 | 0.04 | 0.00 | 0.00 | 0.00 | 0.00 | 0.00 | 0.00 | 1.816 | 0.000 | 0.00 | 8.4 |
| 1.5 | 3.26 | 3.30 | 3.39 | 0.02 | -0.03 | 0.05 | 0.00 | 0.00 | 0.00 | 0.00 | 0.00 | 0.00 | 1.820 | 0.000 | 0.00 | 8.5 |
| 1.6 | 3.28 | 3.32 | 3.41 | 0.02 | -0.03 | 0.05 | 0.00 | 0.00 | 0.00 | 0.00 | 0.00 | 0.00 | 1.826 | 0.000 | 0.00 | 8.5 |
| 1.7 | 3.30 | 3.34 | 3.43 | 0.02 | -0.04 | 0.05 | 0.00 | 0.00 | 0.00 | 0.00 | 0.00 | 0.00 | 1.832 | 0.000 | 0.00 | 8.6 |
| 1.8 | 3.32 | 3.36 | 3.47 | 0.02 | -0.04 | 0.05 | 0.00 | 0.00 | 0.00 | 0.00 | 0.00 | 0.00 | 1.839 | 0.000 | 0.00 | 8.7 |
| 1.9 | 3.34 | 3.39 | 3.51 | 0.02 | -0.04 | 0.06 | 0.00 | 0.00 | 0.00 | 0.00 | 0.00 | 0.00 | 1.848 | 0.000 | 0.00 | 8.9 |
| 2.0 | 3.37 | 3.43 | 3.54 | 0.03 | -0.05 | 0.06 | 0.00 | 0.00 | 0.02 | 0.00 | 0.00 | 0.00 | 1.856 | 0.002 | 0.05 | 9.0 |
| 2.1 | 3.41 | 3.47 | 3.58 | 0.03 | -0.05 | 0.07 | 0.00 | 0.00 | 0.02 | 0.00 | 0.00 | 0.00 | 1.867 | 0.002 | 0.04 | 9.1 |
| 2.2 | 3.45 | 3.53 | 3.65 | 0.03 | -0.07 | 0.08 | 0.00 | 0.00 | 0.02 | 0.00 | 0.00 | 0.00 | 1.882 | 0.003 | 0.06 | 9.4 |
| 2.3 | 3.53 | 3.62 | 3.74 | 0.02 | -0.10 | 0.12 | 0.01 | 0.01 | 0.04 | -0.01 | -0.01 | 0.01 | 1.905 | 0.005 | 0.12 | 9.7 |
| 2.4 | 3.64 | 3.78 | 3.88 | 0.04 | -0.13 | 0.15 | 0.11 | 0.10 | 0.12 | -0.05 | -0.10 | 0.07 | 1.941 | 0.028 | 0.67 | 10.2 |
| 2.5 | 3.61 | 3.79 | 3.96 | 0.15 | -0.02 | 0.10 | 0.29 | 0.36 | 0.30 | -0.02 | -0.19 | 0.15 | 1.948 | 0.082 | 2.07 | 10.4 |
| 2.6 | 3.47 | 3.64 | 3.92 | 0.13 | 0.09 | 0.01 | 0.30 | 0.41 | 0.55 | 0.09 | -0.12 | 0.16 | 1.920 | 0.110 | 2.89 | 10.1 |
| 2.7 | 3.45 | 3.62 | 3.65 | 0.07 | 0.11 | -0.06 | 0.25 | 0.52 | 0.64 | 0.15 | -0.03 | 0.11 | 1.894 | 0.124 | 3.39 | 9.7 |
| 2.8 | 3.45 | 3.41 | 3.59 | -0.04 | 0.08 | -0.06 | 0.18 | 0.46 | 0.43 | 0.13 | 0.04 | 0.02 | 1.869 | 0.096 | 2.73 | 9.3 |
| 2.9 | 3.57 | 3.45 | 3.75 | -0.05 | 0.02 | 0.00 | 0.16 | 0.33 | 0.41 | 0.07 | 0.06 | 0.00 | 1.896 | 0.079 | 2.33 | 9.7 |
| 3.0 | 3.62 | 3.54 | 3.88 | -0.06 | -0.02 | 0.01 | 0.21 | 0.32 | 0.56 | 0.04 | 0.04 | 0.02 | 1.920 | 0.094 | 2.86 | 10.0 |
| 3.1 | 3.75 | 3.66 | 3.89 | -0.05 | -0.02 | 0.03 | 0.26 | 0.34 | 0.80 | -0.01 | 0.02 | 0.02 | 1.944 | 0.120 | 3.78 | 10.5 |
| 3.2 | 3.73 | 3.65 | 3.57 | -0.01 | -0.02 | 0.03 | 0.53 | 0.61 | 1.13 | 0.00 | 0.03 | 0.06 | 1.921 | 0.197 | 6.39 | 10.4 |
| 3.3 | 3.50 | 3.35 | 3.15 | -0.04 | -0.05 | -0.02 | 0.51 | 0.53 | 0.81 | -0.01 | 0.01 | 0.07 | 1.834 | 0.169 | 5.64 | 9.0 |
| 3.4 | 3.50 | 3.48 | 3.29 | 0.00 | -0.02 | -0.05 | 0.38 | 0.28 | 0.59 | -0.07 | -0.02 | 0.02 | 1.853 | 0.112 | 3.88 | 9.1 |
| 3.5 | 3.60 | 3.66 | 3.30 | 0.07 | 0.00 | -0.02 | 0.26 | 0.36 | 0.53 | -0.04 | 0.00 | -0.03 | 1.879 | 0.102 | 3.60 | 9.4 |
| 3.6 | 3.85 | 3.71 | 3.39 | 0.07 | 0.00 | 0.04 | 0.35 | 0.40 | 0.46 | -0.01 | 0.03 | -0.02 | 1.913 | 0.105 | 3.82 | 9.9 |
| 3.7 | 3.83 | 3.85 | 3.45 | 0.12 | -0.02 | 0.03 | 0.61 | 0.49 | 0.43 | 0.01 | 0.06 | 0.01 | 1.930 | 0.131 | 4.92 | 10.3 |
| 3.8 | 3.73 | 3.93 | 3.57 | 0.17 | -0.06 | 0.02 | 0.61 | 0.70 | 0.40 | 0.11 | 0.07 | 0.00 | 1.940 | 0.147 | 5.65 | 10.4 |
| 3.9 | 3.84 | 3.79 | 3.67 | 0.06 | -0.11 | 0.04 | 0.70 | 1.03 | 0.47 | 0.32 | 0.05 | -0.02 | 1.950 | 0.188 | 7.44 | 10.8 |
| 4.0 | 3.70 | 3.38 | 3.71 | -0.26 | -0.10 | 0.09 | 0.94 | 1.00 | 0.55 | 0.22 | -0.02 | 0.01 | 1.909 | 0.217 | 8.81 | 10.4 |
| 4.1 | 3.42 | 3.34 | 3.73 | -0.23 | -0.05 | 0.06 | 0.86 | 0.71 | 0.62 | -0.07 | -0.01 | 0.06 | 1.880 | 0.194 | 8.06 | 9.7 |
| 4.2 | 3.46 | 3.51 | 3.74 | -0.07 | -0.08 | 0.04 | 0.65 | 0.64 | 0.65 | -0.12 | 0.01 | 0.04 | 1.897 | 0.171 | 7.26 | 9.9 |
| 4.3 | 3.56 | 3.56 | 3.82 | -0.01 | -0.10 | 0.05 | 0.67 | 0.75 | 0.73 | -0.08 | -0.01 | 0.04 | 1.919 | 0.187 | 8.13 | 10.3 |
| 4.4 | 3.55 | 3.49 | 3.78 | 0.03 | -0.12 | 0.06 | 0.69 | 0.79 | 0.91 | -0.07 | -0.02 | 0.06 | 1.910 | 0.209 | 9.31 | 10.2 |
| 4.5 | 3.61 | 3.47 | 3.64 | 0.07 | -0.13 | 0.04 | 0.67 | 0.72 | 1.00 | -0.02 | -0.08 | 0.09 | 1.903 | 0.210 | 9.57 | 10.1 |
| 4.6 | 3.60 | 3.50 | 3.43 | 0.05 | -0.06 | 0.01 | 0.81 | 0.75 | 0.97 | 0.03 | -0.14 | 0.08 | 1.886 | 0.223 | 10.42 | 10.0 |
| 4.7 | 3.43 | 3.40 | 3.38 | 0.02 | 0.00 | 0.00 | 0.72 | 0.72 | 0.71 | 0.05 | -0.09 | 0.07 | 1.854 | 0.193 | 9.22 | 9.4 |
| 4.8 | 3.49 | 3.44 | 3.52 | 0.00 | 0.01 | -0.02 | 0.50 | 0.54 | 0.57 | 0.04 | -0.05 | 0.06 | 1.872 | 0.143 | 6.96 | 9.4 |
| 4.9 | 3.73 | 3.59 | 3.73 | -0.03 | -0.01 | -0.02 | 0.40 | 0.46 | 0.53 | 0.02 | 0.00 | 0.03 | 1.923 | 0.121 | 5.99 | 10.1 |
| 5.0 | 3.95 | 3.74 | 3.92 | -0.02 | -0.08 | -0.01 | 0.49 | 0.42 | 0.64 | -0.02 | 0.00 | 0.01 | 1.972 | 0.132 | 6.68 | 10.9 |
| 5.1 | 4.05 | 3.95 | 3.97 | 0.03 | -0.07 | 0.01 | 0.60 | 0.42 | 0.83 | -0.03 | -0.06 | -0.01 | 2.003 | 0.153 | 7.93 | 11.4 |
| 5.2 | 4.19 | 4.19 | 3.90 | 0.06 | -0.03 | 0.06 | 0.64 | 0.47 | 0.93 | 0.00 | -0.06 | -0.01 | 2.030 | 0.167 | 8.81 | 11.9 |
| 5.3 | 4.41 | 4.44 | 3.85 | 0.04 | -0.01 | 0.08 | 0.76 | 0.61 | 0.89 | 0.03 | -0.02 | 0.01 | 2.066 | 0.183 | 9.80 | 12.4 |
| 5.4 | 4.66 | 4.76 | 3.94 | 0.04 | -0.07 | 0.11 | 1.04 | 0.85 | 0.82 | 0.04 | 0.02 | 0.05 | 2.121 | 0.213 | 11.64 | 13.3 |
| 5.5 | 4.72 | 5.02 | 4.09 | 0.06 | -0.13 | 0.11 | 1.45 | 1.38 | 0.82 | 0.03 | -0.02 | 0.08 | 2.165 | 0.281 | 15.64 | 14.2 |
| 5.6 | 4.79 | 5.01 | 4.30 | 0.11 | -0.17 | 0.15 | 1.89 | 2.05 | 0.87 | 0.13 | -0.04 | 0.15 | 2.198 | 0.364 | 20.69 | 15.2 |
| 5.7 | 4.39 | 4.54 | 4.52 | -0.11 | -0.26 | 0.04 | 2.58 | 2.81 | 1.11 | 0.25 | -0.16 | 0.29 | 2.176 | 0.498 | 28.78 | 16.0 |
| 5.8 | 3.74 | 3.72 | 4.56 | -0.24 | -0.12 | -0.12 | 2.64 | 3.00 | 1.39 | -0.07 | -0.38 | 0.27 | 2.080 | 0.564 | 33.16 | 15.6 |
| 5.9 | 3.39 | 3.08 | 4.70 | 0.13 | 0.09 | -0.24 | 2.61 | 2.85 | 1.63 | -0.18 | -0.33 | 0.15 | 2.017 | 0.586 | 35.02 | 15.2 |
| 6.0 | 2.98 | 2.66 | 4.68 | 0.20 | 0.16 | -0.20 | 2.52 | 2.54 | 2.31 | 0.21 | -0.23 | -0.04 | 1.957 | 0.627 | 38.14 | 14.7 |
| 6.1 | 2.58 | 2.37 | 3.88 | -0.11 | 0.19 | -0.10 | 2.31 | 2.13 | 2.76 | 0.22 | -0.16 | -0.04 | 1.836 | 0.654 | 40.44 | 13.4 |
| 6.2 | 2.28 | 2.27 | 3.15 | -0.14 | 0.21 | -0.06 | 1.75 | 1.70 | 2.18 | 0.09 | -0.06 | -0.07 | 1.696 | 0.554 | 34.82 | 10.5 |
| 6.3 | 2.55 | 2.39 | 3.48 | -0.13 | 0.14 | 0.02 | 1.25 | 1.24 | 1.52 | 0.01 | 0.01 | -0.03 | 1.719 | 0.389 | 24.85 | 8.9 |
| 6.4 | 2.86 | 2.71 | 3.94 | -0.08 | 0.07 | 0.00 | 1.17 | 1.03 | 1.64 | 0.00 | 0.03 | 0.03 | 1.815 | 0.353 | 22.90 | 9.7 |
| 6.5 | 2.97 | 2.96 | 4.18 | -0.09 | 0.01 | -0.06 | 1.16 | 1.00 | 1.86 | 0.00 | 0.01 | 0.01 | 1.871 | 0.359 | 23.64 | 10.5 |
| 6.6 | 3.13 | 3.09 | 4.26 | -0.07 | 0.01 | -0.02 | 1.08 | 1.06 | 2.47 | -0.01 | -0.08 | -0.06 | 1.912 | 0.402 | 26.90 | 11.4 |
| 6.7 | 3.33 | 3.17 | 3.75 | -0.06 | 0.10 | 0.06 | 1.14 | 1.02 | 2.84 | -0.02 | -0.09 | -0.03 | 1.900 | 0.439 | 29.78 | 11.8 |
| 6.8 | 3.44 | 3.39 | 3.32 | -0.04 | 0.13 | 0.06 | 1.26 | 1.02 | 2.76 | -0.01 | -0.02 | 0.05 | 1.892 | 0.443 | 30.57 | 11.9 |
| 6.9 | 3.48 | 3.53 | 3.10 | -0.07 | 0.12 | 0.02 | 1.39 | 1.21 | 2.64 | 0.00 | 0.03 | 0.07 | 1.893 | 0.461 | 32.26 | 12.1 |
| 7.0 | 3.46 | 3.51 | 2.94 | -0.08 | 0.07 | 0.01 | 1.48 | 1.32 | 2.41 | -0.02 | 0.09 | 0.06 | 1.876 | 0.462 | 32.79 | 11.8 |
| 7.1 | 3.46 | 3.55 | 3.08 | -0.07 | -0.01 | 0.00 | 1.53 | 1.37 | 2.32 | -0.06 | 0.09 | 0.09 | 1.890 | 0.460 | 33.09 | 11.9 |
| 7.2 | 3.45 | 3.59 | 2.99 | -0.02 | -0.07 | -0.06 | 1.58 | 1.44 | 2.44 | -0.05 | 0.03 | 0.11 | 1.892 | 0.481 | 35.11 | 12.2 |
| 7.3 | 3.48 | 3.64 | 2.88 | -0.05 | -0.06 | -0.10 | 1.62 | 1.56 | 2.43 | -0.03 | -0.03 | 0.04 | 1.892 | 0.494 | 36.52 | 12.3 |
| 7.4 | 3.48 | 3.63 | 2.62 | -0.05 | -0.03 | -0.09 | 1.76 | 1.69 | 2.45 | -0.09 | -0.07 | 0.00 | 1.876 | 0.524 | 39.32 | 12.5 |
| 7.5 | 3.36 | 3.56 | 2.42 | 0.03 | 0.04 | -0.05 | 1.83 | 1.86 | 2.07 | -0.10 | -0.06 | -0.05 | 1.841 | 0.522 | 39.67 | 11.9 |
| 7.6 | 3.23 | 3.33 | 2.60 | 0.07 | 0.04 | 0.00 | 1.79 | 1.90 | 1.80 | -0.04 | 0.00 | -0.03 | 1.819 | 0.504 | 38.81 | 11.3 |
| 7.7 | 3.23 | 3.21 | 2.77 | 0.06 | -0.03 | 0.02 | 1.60 | 1.68 | 1.70 | 0.02 | 0.01 | 0.00 | 1.811 | 0.459 | 35.83 | 10.7 |
| 7.8 | 3.46 | 3.41 | 2.98 | 0.03 | -0.05 | 0.00 | 1.58 | 1.49 | 1.65 | 0.06 | -0.03 | 0.01 | 1.861 | 0.422 | 33.36 | 11.0 |
| 7.9 | 3.54 | 3.67 | 3.19 | -0.04 | -0.06 | 0.03 | 1.74 | 1.62 | 1.76 | 0.07 | -0.11 | 0.00 | 1.914 | 0.446 | 35.74 | 11.9 |
| 8.0 | 3.52 | 3.68 | 3.23 | -0.10 | 0.06 | 0.05 | 1.82 | 1.80 | 1.91 | 0.01 | -0.14 | 0.07 | 1.925 | 0.479 | 38.82 | 12.4 |
| 8.1 | 3.54 | 3.72 | 3.28 | -0.06 | 0.09 | -0.05 | 1.85 | 1.87 | 1.98 | -0.07 | -0.02 | 0.11 | 1.938 | 0.491 | 40.27 | 12.7 |
| 8.2 | 3.60 | 3.73 | 3.32 | 0.01 | -0.01 | -0.05 | 1.91 | 2.03 | 2.10 | -0.05 | 0.00 | -0.02 | 1.953 | 0.515 | 42.79 | 13.1 |
| 8.3 | 3.67 | 3.71 | 3.37 | -0.03 | -0.04 | 0.04 | 1.98 | 2.06 | 2.18 | -0.01 | -0.08 | 0.03 | 1.965 | 0.528 | 44.39 | 13.4 |
| 8.4 | 3.77 | 3.88 | 3.38 | -0.03 | 0.03 | 0.01 | 2.14 | 2.21 | 2.39 | -0.05 | -0.15 | 0.12 | 1.997 | 0.562 | 47.88 | 14.1 |
| 8.5 | 3.73 | 3.79 | 3.27 | 0.01 | 0.11 | -0.11 | 2.37 | 2.53 | 2.48 | -0.05 | -0.10 | 0.12 | 1.994 | 0.616 | 53.06 | 14.7 |
| 8.6 | 3.63 | 3.58 | 3.32 | 0.03 | 0.08 | -0.14 | 2.47 | 2.59 | 2.58 | -0.02 | -0.06 | 0.01 | 1.980 | 0.642 | 56.00 | 14.8 |
| 8.7 | 3.61 | 3.58 | 3.22 | 0.01 | 0.09 | -0.10 | 2.57 | 2.61 | 2.81 | 0.03 | -0.10 | 0.00 | 1.980 | 0.672 | 59.29 | 15.2 |
| 8.8 | 3.56 | 3.51 | 3.03 | -0.09 | 0.16 | -0.09 | 2.71 | 2.73 | 2.88 | 0.00 | -0.09 | -0.04 | 1.965 | 0.706 | 62.95 | 15.5 |
| 8.9 | 3.46 | 3.43 | 2.94 | -0.06 | 0.19 | -0.05 | 2.85 | 2.76 | 2.91 | -0.11 | -0.01 | -0.03 | 1.951 | 0.728 | 65.69 | 15.6 |
| 9.0 | 3.31 | 3.47 | 2.88 | 0.03 | 0.20 | -0.09 | 2.91 | 2.85 | 3.00 | -0.11 | 0.03 | -0.04 | 1.945 | 0.750 | 68.44 | 15.8 |
| 9.1 | 3.28 | 3.40 | 2.69 | 0.04 | 0.16 | -0.06 | 2.92 | 3.05 | 3.18 | -0.12 | 0.15 | -0.10 | 1.934 | 0.788 | 72.70 | 16.2 |
| 9.2 | 3.26 | 3.27 | 2.35 | 0.14 | 0.02 | 0.00 | 3.10 | 3.11 | 3.13 | -0.10 | 0.15 | -0.10 | 1.905 | 0.818 | 76.26 | 16.5 |
| 9.3 | 2.99 | 3.21 | 2.21 | 0.18 | 0.00 | 0.03 | 3.28 | 3.25 | 2.91 | 0.02 | 0.06 | -0.08 | 1.874 | 0.840 | 79.18 | 16.5 |
| 9.4 | 2.74 | 3.05 | 2.22 | 0.11 | 0.05 | 0.04 | 3.11 | 3.36 | 2.75 | 0.12 | 0.06 | -0.07 | 1.836 | 0.837 | 79.75 | 16.0 |
| 9.5 | 2.88 | 2.94 | 2.29 | 0.03 | 0.01 | 0.08 | 3.02 | 3.43 | 2.69 | 0.11 | 0.09 | -0.05 | 1.841 | 0.828 | 79.74 | 15.9 |
| 9.6 | 2.85 | 2.75 | 2.36 | -0.04 | -0.03 | 0.06 | 3.22 | 3.59 | 2.71 | 0.11 | 0.06 | 0.01 | 1.843 | 0.862 | 83.85 | 16.4 |
| 9.7 | 2.71 | 2.44 | 2.33 | -0.06 | -0.04 | 0.04 | 3.27 | 3.56 | 2.84 | 0.04 | 0.01 | -0.02 | 1.812 | 0.889 | 87.44 | 16.7 |
| 9.8 | 2.64 | 2.32 | 2.22 | -0.05 | 0.03 | 0.09 | 3.33 | 3.41 | 2.82 | 0.02 | -0.02 | -0.02 | 1.786 | 0.892 | 88.58 | 16.5 |
| 9.9 | 2.52 | 2.30 | 2.23 | -0.04 | 0.06 | 0.10 | 3.41 | 3.38 | 2.83 | -0.03 | 0.06 | 0.01 | 1.778 | 0.902 | 90.49 | 16.6 |
| 10.0 | 2.37 | 2.21 | 2.14 | 0.01 | -0.01 | 0.11 | 3.47 | 3.40 | 2.86 | -0.05 | 0.08 | 0.09 | 1.757 | 0.922 | 93.46 | 16.8 |
| 10.1 | 2.21 | 2.17 | 2.13 | 0.08 | -0.05 | 0.02 | 3.43 | 3.35 | 2.86 | -0.02 | 0.03 | 0.13 | 1.739 | 0.924 | 94.58 | 16.7 |
| 10.2 | 2.19 | 2.17 | 2.04 | 0.09 | -0.01 | -0.02 | 3.42 | 3.48 | 2.91 | 0.08 | 0.00 | 0.07 | 1.737 | 0.942 | 97.35 | 17.0 |
| 10.3 | 2.10 | 1.94 | 1.98 | -0.02 | -0.01 | 0.00 | 3.57 | 3.64 | 2.89 | 0.14 | 0.02 | 0.05 | 1.721 | 0.978 | 102.05 | 17.6 |
| 10.4 | 1.79 | 1.61 | 1.92 | -0.08 | -0.02 | 0.00 | 3.66 | 3.57 | 2.92 | 0.06 | 0.00 | 0.05 | 1.673 | 1.012 | 106.67 | 18.1 |
| 10.5 | 1.51 | 1.48 | 1.82 | -0.08 | -0.02 | 0.01 | 3.45 | 3.33 | 2.87 | 0.02 | 0.01 | 0.05 | 1.612 | 0.998 | 106.18 | 17.5 |
| 10.6 | 1.52 | 1.53 | 1.85 | -0.06 | -0.03 | 0.00 | 3.31 | 3.30 | 2.82 | -0.03 | -0.03 | 0.07 | 1.609 | 0.976 | 104.91 | 17.1 |
| 10.7 | 1.41 | 1.36 | 1.84 | -0.01 | 0.03 | -0.03 | 3.32 | 3.31 | 2.90 | -0.04 | -0.03 | 0.07 | 1.592 | 0.998 | 108.20 | 17.5 |
| 10.8 | 1.28 | 1.28 | 1.79 | 0.04 | 0.02 | -0.02 | 3.23 | 3.22 | 2.97 | 0.00 | 0.03 | 0.05 | 1.566 | 1.002 | 109.66 | 17.5 |
| 10.9 | 1.18 | 1.11 | 1.64 | 0.01 | -0.05 | -0.01 | 3.13 | 3.21 | 3.07 | 0.06 | 0.02 | 0.06 | 1.535 | 1.022 | 112.85 | 17.9 |
| 11.0 | 1.06 | 0.92 | 1.39 | -0.02 | -0.03 | -0.02 | 3.01 | 2.99 | 3.01 | 0.07 | -0.06 | 0.07 | 1.472 | 1.021 | 113.81 | 17.7 |
| 11.1 | 1.02 | 0.93 | 1.31 | -0.07 | 0.02 | -0.04 | 2.81 | 2.72 | 2.81 | 0.08 | -0.05 | 0.08 | 1.427 | 0.974 | 109.62 | 16.6 |
| 11.2 | 1.07 | 1.05 | 1.34 | -0.12 | 0.03 | -0.06 | 2.68 | 2.60 | 2.72 | 0.04 | -0.04 | 0.08 | 1.424 | 0.935 | 106.13 | 15.7 |
| 11.3 | 1.14 | 1.10 | 1.33 | -0.12 | 0.04 | -0.08 | 2.59 | 2.57 | 2.68 | -0.01 | -0.02 | 0.05 | 1.425 | 0.917 | 105.02 | 15.2 |
| 11.4 | 1.22 | 1.13 | 1.32 | -0.09 | 0.04 | -0.07 | 2.57 | 2.53 | 2.61 | -0.05 | 0.00 | 0.04 | 1.427 | 0.901 | 104.09 | 14.9 |
| 11.5 | 1.21 | 1.13 | 1.38 | -0.07 | 0.01 | -0.08 | 2.63 | 2.51 | 2.59 | -0.06 | 0.00 | 0.02 | 1.431 | 0.900 | 104.89 | 14.8 |
| 11.6 | 1.15 | 1.11 | 1.35 | -0.05 | 0.04 | -0.05 | 2.58 | 2.43 | 2.67 | -0.07 | -0.02 | 0.01 | 1.420 | 0.901 | 105.96 | 14.8 |
| 11.7 | 1.14 | 1.18 | 1.25 | -0.01 | 0.05 | -0.05 | 2.51 | 2.35 | 2.63 | -0.06 | 0.00 | 0.02 | 1.407 | 0.887 | 105.22 | 14.5 |
| 11.8 | 1.19 | 1.28 | 1.23 | -0.01 | 0.04 | -0.05 | 2.45 | 2.36 | 2.56 | -0.02 | 0.02 | 0.02 | 1.410 | 0.872 | 104.26 | 14.1 |
| 11.9 | 1.21 | 1.30 | 1.24 | -0.05 | 0.01 | -0.06 | 2.48 | 2.40 | 2.51 | -0.03 | 0.03 | 0.02 | 1.417 | 0.870 | 104.95 | 14.1 |
| 12.0 | 1.18 | 1.31 | 1.26 | -0.03 | -0.01 | -0.06 | 2.47 | 2.45 | 2.50 | -0.05 | 0.00 | 0.01 | 1.418 | 0.872 | 106.02 | 14.2 |
| 12.5 | 1.26 | 1.25 | 1.25 | -0.03 | 0.01 | -0.08 | 2.48 | 2.60 | 2.53 | -0.02 | -0.02 | -0.02 | 1.428 | 0.887 | 112.43 | 14.5 |
| 13.0 | 0.90 | 0.86 | 0.90 | -0.04 | 0.05 | -0.11 | 2.52 | 2.43 | 2.43 | -0.10 | 0.04 | -0.04 | 1.324 | 0.929 | 122.40 | 15.5 |
| 13.5 | 0.82 | 0.85 | 0.88 | 0.03 | 0.02 | -0.06 | 2.40 | 2.36 | 2.41 | -0.09 | 0.05 | -0.01 | 1.301 | 0.918 | 125.67 | 15.2 |
| 14.0 | 0.81 | 0.92 | 0.78 | 0.15 | -0.01 | -0.06 | 2.45 | 2.38 | 2.56 | 0.01 | -0.01 | -0.08 | 1.311 | 0.940 | 133.39 | 15.8 |
| 14.5 | 0.48 | 0.55 | 0.42 | 0.08 | 0.02 | 0.03 | 2.44 | 2.48 | 2.46 | -0.01 | 0.00 | -0.10 | 1.222 | 1.006 | 147.87 | 17.9 |
| 15.0 | 0.35 | 0.35 | 0.32 | 0.09 | 0.00 | -0.01 | 2.22 | 2.30 | 2.10 | 0.05 | 0.04 | -0.04 | 1.134 | 0.973 | 147.96 | 17.6 |
| 15.5 | 0.19 | 0.06 | 0.26 | -0.01 | -0.01 | 0.11 | 2.24 | 2.45 | 2.19 | 0.07 | 0.00 | -0.05 | 1.111 | 1.031 | 161.94 | 19.5 |
| 16.0 | 0.08 | -0.03 | -0.10 | -0.06 | -0.05 | 0.02 | 1.87 | 1.89 | 1.97 | 0.04 | 0.01 | 0.05 | 0.973 | 0.981 | 159.10 | 19.9 |
| 16.5 | -0.10 | -0.19 | -0.24 | -0.04 | -0.01 | -0.01 | 1.68 | 1.67 | 1.65 | -0.05 | 0.01 | 0.06 | 0.865 | 0.962 | 160.82 | 21.5 |
| 17.0 | -0.05 | -0.03 | -0.03 | 0.00 | 0.00 | -0.02 | 1.50 | 1.40 | 1.39 | -0.06 | 0.00 | 0.00 | 0.834 | 0.856 | 147.58 | 18.6 |
| 17.5 | 0.01 | 0.02 | 0.02 | 0.00 | 0.01 | -0.01 | 1.40 | 1.36 | 1.31 | 0.00 | -0.03 | -0.01 | 0.829 | 0.818 | 145.08 | 17.4 |
| 18.0 | 0.07 | 0.07 | 0.14 | 0.03 | 0.02 | 0.03 | 1.30 | 1.27 | 1.21 | -0.01 | -0.01 | -0.01 | 0.824 | 0.765 | 139.52 | 15.7 |
| 18.5 | 0.12 | 0.10 | 0.17 | 0.00 | 0.02 | -0.02 | 1.31 | 1.30 | 1.29 | -0.03 | 0.00 | 0.03 | 0.847 | 0.767 | 143.75 | 15.3 |
| 19.0 | -0.04 | 0.00 | 0.03 | 0.02 | 0.01 | -0.02 | 1.31 | 1.26 | 1.32 | 0.03 | 0.03 | -0.04 | 0.804 | 0.806 | 155.27 | 17.7 |
| 19.5 | -0.12 | -0.06 | -0.05 | -0.02 | -0.02 | 0.00 | 1.15 | 1.18 | 1.21 | 0.02 | 0.01 | 0.00 | 0.744 | 0.793 | 156.70 | 18.9 |
| 20.0 | -0.20 | -0.17 | -0.16 | -0.01 | 0.00 | 0.00 | 1.01 | 1.06 | 1.04 | 0.01 | -0.02 | 0.01 | 0.662 | 0.784 | 158.94 | 21.6 |
| 20.5 | -0.14 | -0.18 | -0.19 | -0.02 | -0.01 | 0.00 | 0.83 | 0.86 | 0.91 | 0.01 | -0.01 | -0.02 | 0.597 | 0.726 | 150.80 | 22.4 |
| 21.0 | -0.09 | -0.10 | -0.12 | 0.00 | 0.01 | 0.02 | 0.73 | 0.71 | 0.71 | -0.02 | 0.00 | -0.01 | 0.557 | 0.642 | 136.72 | 21.5 |
| 21.5 | -0.06 | -0.04 | -0.06 | 0.01 | 0.00 | 0.01 | 0.67 | 0.68 | 0.71 | -0.01 | 0.01 | -0.02 | 0.563 | 0.610 | 132.82 | 20.0 |
| 22.0 | -0.04 | -0.04 | -0.05 | 0.01 | 0.00 | 0.00 | 0.59 | 0.58 | 0.58 | 0.01 | 0.00 | 0.00 | 0.521 | 0.560 | 124.89 | 20.7 |
| 22.5 | -0.02 | 0.00 | -0.03 | 0.00 | 0.00 | 0.01 | 0.49 | 0.48 | 0.49 | 0.00 | 0.01 | 0.01 | 0.483 | 0.500 | 114.10 | 21.1 |
| 23.0 | 0.06 | 0.05 | 0.07 | 0.01 | 0.01 | 0.00 | 0.43 | 0.44 | 0.42 | 0.01 | 0.00 | 0.00 | 0.496 | 0.433 | 100.95 | 18.2 |

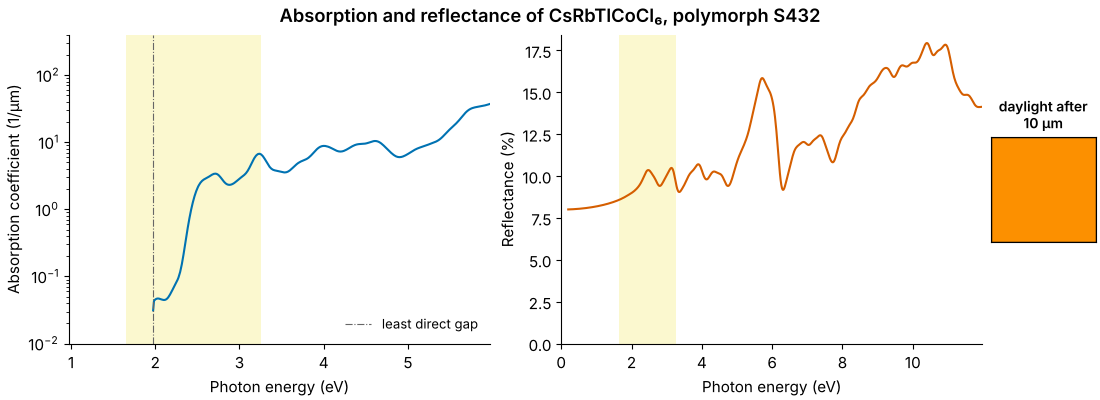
The absorption coefficient of the mean permittivity (left), and the reflectance face on as a mean over polarisations, smoothed by 0.05 eV (middle), moved up by 0.63 eV to HSE06's gap. Yellow marks the visible range. The square is the colour of daylight after 10 µm of the crystal, with no loss to reflection.

Daylight that has passed 10 µm of the crystal has the CIELAB coordinates L* 70, a* 32, b* 117, which is orange. With no shift it has L* 0, a* 0, b* 0, which is black. Daylight and the eye are the CIE's standards, D65 and the observer of 1931.

These are the most prominent peaks of the mean ε₂ between bands below 12 eV, after smoothing by 0.1 eV. The shares are those of the transitions within 0.25 eV of each, by the shells on which they start and end.

| Energy (eV) | ε₂ | Largest shares |
| --- | --- | --- |
| 3.22 | 0.62 | Cl p → Tl s 31%, Cl p → Cl p 18% and Co d → Tl s 17% |
| 4.52 | 0.80 | Cl p → Tl s 29%, Cl p → Cl p 19% and Co d → Co d 15% |
| 5.96 | 2.39 | Cl p → Tl s 20%, Cl p → Cl p 15% and Cl p → Co d 12% |
| 10.34 | 3.33 | Cl p → Cs d 21%, Cl p → Rb d 12% and Cl p → Cl p 10% |

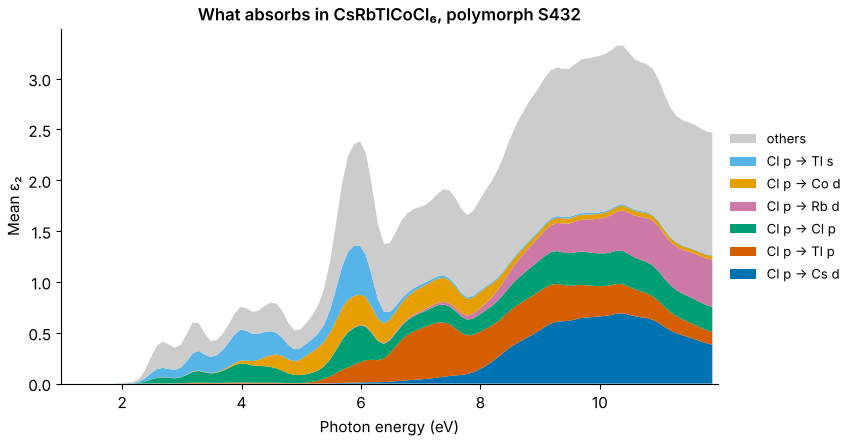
The mean ε₂, moved up by 0.63 eV to HSE06's gap, smoothed by 0.1 eV and split by the shells on which its transitions start and end. The shares are those at the coarser mesh's points, by the states' weights in the atoms' spheres.

#### Energy loss and films

A fast electron loses energy in proportion to −Im(1/ε), which peaks at a plasmon, where ε₁ passes through zero. A peak at which ε₁ stays far from zero comes from transitions between bands, and the main plasmon can lie above the range shown. Local fields, which are left out, move such peaks, and transitions above 30 eV count here only by their static part. The curve is highest near the end of its range, and isn't reliable there, since local fields can damp such a rise strongly and the calculated bands are running out.

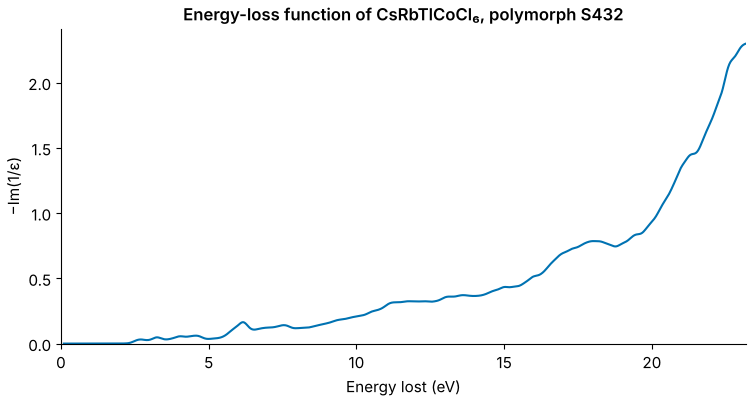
The loss function of the mean permittivity, as fast electrons would see it at small angles, moved up by 0.63 eV to HSE06's gap, smoothed by 0.1 eV.

A free-standing film of thickness d passes the share |(1 − r²) e^(iδ) / (1 − r² e^(2iδ))|² of the light, with r = (√ε − 1)/(√ε + 1) and δ = 2π √ε d/λ. The table gives it in %, for the mean permittivity.

| Wavelength (nm) | 50 nm | 200 nm | 1000 nm |
| --- | --- | --- | --- |
| 193 | 28.2 | 0.8 | 0.0 |
| 248 | 61.0 | 21.3 | 0.1 |
| 355 | 59.5 | 42.2 | 2.2 |
| 405 | 58.0 | 46.2 | 3.0 |
| 486 | 60.8 | 43.7 | 6.0 |
| 589 | 76.0 | 79.4 | 71.5 |
| 656 | 79.7 | 94.0 | 73.6 |
| 1064 | 90.8 | 78.1 | 74.0 |
| 1550 | 95.3 | 72.5 | 78.6 |
| 2500 | 98.1 | 81.1 | 73.3 |

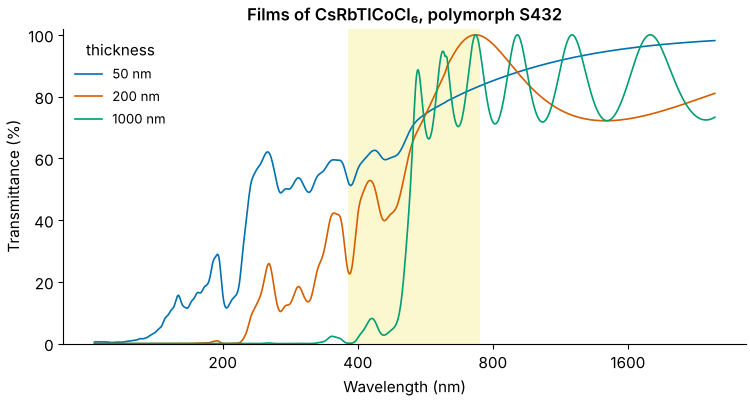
The transmittance of free-standing films of fine grains, with their interference fringes, moved up by 0.63 eV to HSE06's gap. Yellow marks the visible range.

#### Refractive index

Under the gap the principal indices are the roots of the tensor's eigenvalues, and the birefringence is the greatest less the least. The lattice's part, which lowers the index in the infrared, is left out.

| Wavelength (nm) | Least | Middle | Greatest | Mean | Birefringence |
| --- | --- | --- | --- | --- | --- |
| 1064 | 1.787 | 1.803 | 1.830 | 1.807 | 0.043 |
| 1550 | 1.778 | 1.793 | 1.819 | 1.797 | 0.041 |
| 2500 | 1.774 | 1.788 | 1.813 | 1.792 | 0.039 |
| 5000 | 1.772 | 1.786 | 1.811 | 1.790 | 0.039 |

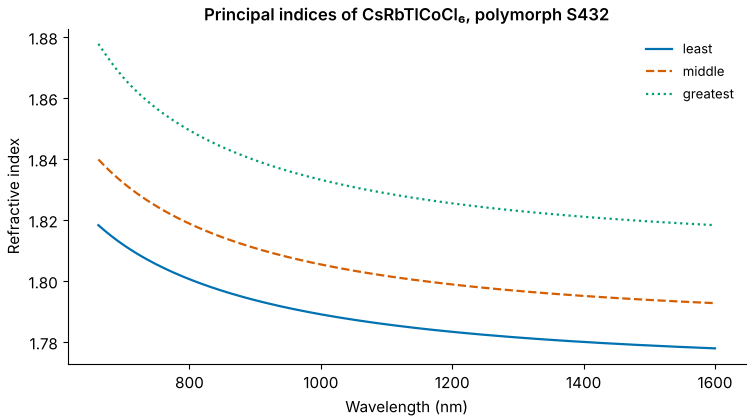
The three principal refractive indices where the crystal doesn't absorb by direct transitions, moved up by 0.63 eV to HSE06's gap. The lattice's part is left out.

Up to 1.48 eV the mean permittivity fits Sellmeier's form n² = 2.5566 + 0.6434 λ²/(λ² − 0.10271), with λ in µm, and misses by 4.6e-05 as a root mean square. From it come the group index, n − λ dn/dλ, and the dispersion of the group velocity, λ³/(2πc²) d²n/dλ². The lattice's part, which turns the dispersion negative in the infrared, is left out.

| Wavelength (nm) | Index | Group index | Dispersion (fs²/mm) |
| --- | --- | --- | --- |
| 1064 | 1.807 | 1.846 | 249 |
| 1550 | 1.797 | 1.814 | 145 |
| 2500 | 1.792 | 1.798 | 83 |

#### As a solar absorber

A film of thickness d with a mirror behind it absorbs the share 1 − exp(−2αd) of each energy in the standard spectrum AM1.5G (ASTM G173, 1000 W/m²), which gives its short-circuit current J. Its dark current is taken as the emission of a perfect absorber with its gap of 1.5888 eV, without spin–orbit coupling, at 300 K: J₀ = 2πq (kT)³ (x² + 2x + 2) exp(−x)/(h³c²) = 2.18e-21 mA/cm², with q the electron's charge and x the gap over kT. So a weak edge lowers the current, and isn't allowed to raise the open-circuit voltage, V = kT ln(J/J₀ + 1)/q. The efficiency is the greatest power on the diode's curve, J × V × the fill factor, over the sunlight's. All the sunlight above the gap would give 25.9 mA/cm² and 30.7%, which is Shockley and Queisser's limit. Defects, reflection and transport are left out.

| Thickness (nm) | J (mA/cm²) | Share of the light above the gap (%) | V (V) | Fill factor | Efficiency (%) |
| --- | --- | --- | --- | --- | --- |
| 50 | 1.96 | 8 | 1.247 | 0.901 | 2.2 |
| 100 | 3.40 | 13 | 1.262 | 0.902 | 3.9 |
| 200 | 5.26 | 20 | 1.273 | 0.902 | 6.0 |
| 500 | 7.53 | 29 | 1.282 | 0.903 | 8.7 |
| 1000 | 8.66 | 33 | 1.286 | 0.903 | 10.0 |
| 2000 | 9.69 | 37 | 1.289 | 0.903 | 11.3 |
| 5000 | 11.45 | 44 | 1.293 | 0.903 | 13.4 |

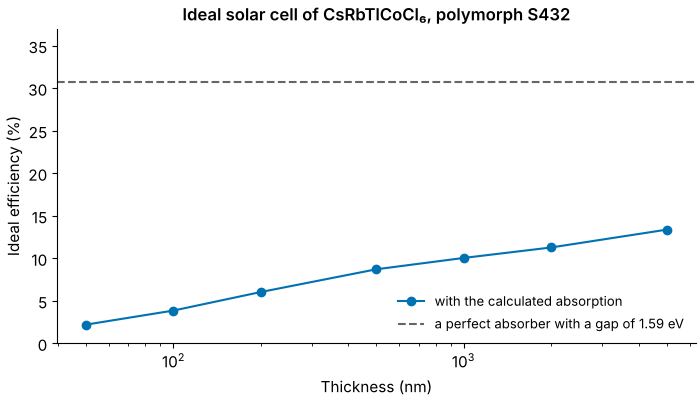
An ideal solar cell's efficiency against the film's thickness, with two passes of the light and a perfect absorber's dark current.

#### Error bars

Each value was found again from the coarser mesh's spectrum, and its error bar is the size of the change. That covers the sampling of the Brillouin zone alone, and not along a₃, where both meshes have the same count. The last column has each value with r²SCAN+rVV10+U's own gap, and so shows how much it hangs on the functional. Neither covers excitons, local fields or the lattice's motion.

|  | Finer mesh | Coarser mesh | ± | With no shift |
| --- | --- | --- | --- | --- |
| Mean electronic permittivity after the shift | 3.200 | 3.212 | 0.012 | 3.389 |
| Least principal permittivity | 3.137 | 3.140 | 0.002 | 3.312 |
| Greatest principal permittivity | 3.275 | 3.276 | 0.001 | 3.480 |
| Mean index at 1064 nm | 1.8066 | 1.8102 | 0.0036 | 1.8720 |
| Birefringence at 1064 nm without local fields | 0.0433 | 0.0431 | 0.0002 | 0.0586 |
| Energy at which absorption first reaches 1 per µm (eV) | 2.427 | 2.444 | 0.018 | 1.820 |
| Absorption 0.5 eV above the least direct gap (1/µm) | 1.70 | 1.73 | 0.04 | 1.25 |
| Absorption 1 eV above the least direct gap (1/µm) | 2.69 | 3.14 | 0.45 | 2.09 |
| Ideal solar efficiency of a 500 nm film (%) | 8.71 | 8.42 | 0.29 | 11.22 |
| Ideal solar efficiency of a 2 µm film (%) | 11.28 | 11.21 | 0.06 | 14.14 |
| Solar limit of a perfect absorber with the same gap (%) | 30.74 | 30.74 | 0.00 | 31.16 |
| Reflectance at 589 nm (%) | 9.15 | 9.22 | 0.06 | 9.88 |

#### Limits

HSE06's gap rests on a 2×2×1 mesh alone and has no error bar, because on the other mesh the electrons didn't settle.

The least gap is 0.39 eV under the least direct one, and absorption between the two, which needs a phonon, a turned spin or both, is left out.

The shift rests on HSE06. Another hybrid can give another gap, which the error bars don't cover.

Local fields differ between the axes, so they can change the birefringence by far more than its error bar here. A self-consistent response to a field includes them, and this spectrum doesn't.

Gaussians at a few k-points give the absorption just above the edge as separate bumps, and what they spill under the least direct gap is cut from ε₂ but kept in ε₁. So the onset and any thin film's efficiency are rough.

Transitions within an open shell (d–d or f–f), which are weak but can set a crystal's colour, aren't described by independent electrons. Nor are the multiplets and the pull of a hole left in such a shell, so an edge that starts on one is rough.
